# Simulated properties of Zn4HI7, polymorph S1

The nominal charges in Zn4HI7 are Zn +2, H -1 and I -1. A structure search gave the polymorphs and their orderings their names. “The learned potential” is the interatomic potential of that search. Our DFT code, like VASP, is a plane-wave DFT code. These logs supplement a report on the compound, whose other calculations supply the inputs that aren't derived here.

S1, an ordered state, as relaxed in r²SCAN+rVV10 with no U, in fractional coordinates:
P1; a 4.216, b 4.278, c 43.680, α 90.0, β 87.4, γ 89.9
Zn 0.735 0.115 0.369
Zn 0.372 0.596 0.093
Zn 0.327 0.614 0.231
Zn 0.924 0.214 0.958
Zn 0.931 0.715 0.920
Zn 0.105 0.621 0.647
Zn 0.503 0.114 0.785
Zn 0.661 0.117 0.508
H 0.925 0.594 0.956
H 0.935 0.094 0.922
I 0.842 0.609 0.195
I 0.684 0.617 0.473
I 0.304 0.113 0.267
I 0.408 0.060 0.991
I 0.888 0.591 0.057
I 0.755 0.615 0.333
I 0.219 0.114 0.405
I 0.358 0.096 0.128
I 0.528 0.613 0.749
I 0.987 0.102 0.821
I 0.146 0.116 0.544
I 0.621 0.619 0.611
I 0.449 0.563 0.887
I 0.085 0.120 0.683
Zn has 4 H/I at 1.63–2.64 Å (uncounted ones from 2.66).
By those neighbours, the Zn polyhedra share corners with one another and form sheets. All the bonds between cations and anions together form sheets.

A calculation below may use another cell or other axes, or relax the structure again.

## Charges and bonding of Zn4HI7 in polymorph S1

It is one ordered structure, in space group P1.

Bader's analysis divides space at the surfaces across which the electron density has no gradient, so that each nucleus has a basin. The basins were found in the density of all electrons, rebuilt from the projector-augmented waves, with the weights of Yu and Trinkle in critic2. The smooth valence density was then added up in them, since a grid can't resolve the cusps at the nuclei.

The cell has 24 atoms, and these vectors in Å, which fix the axes x, y and z and all fractional coordinates: a₁ = (4.2161, 0.0033, 0.0054); a₂ = (0.0012, 4.2781, -0.0004); a₃ = (-2.0406, -0.0206, 43.6323). The density is that of r²SCAN+rVV10 in VASP at 600 eV, on a 6×6×1 mesh of k-points, and is tabulated on a grid of 72×72×750 points.

```
       N       E                     dE             d eps       ncg     rms          rms(c)
DAV:   1    -0.429308511776E+03   -0.42931E+03   -0.62677E+00  7500   0.239E+01    0.479E+00
DAV:   2    -0.429171813483E+03    0.13670E+00   -0.12410E+00  6720   0.236E+01    0.301E+00
DAV:   3    -0.429181388337E+03   -0.95749E-02   -0.96122E-02  7590   0.596E+00    0.108E+00
DAV:   4    -0.429180640390E+03    0.74795E-03   -0.16435E-02  7260   0.270E+00    0.137E-01
DAV:   5    -0.429180679278E+03   -0.38888E-04   -0.26162E-03  7815   0.101E+00    0.177E-01
DAV:   6    -0.429180720959E+03   -0.41681E-04   -0.31177E-04  7740   0.138E-01    0.192E-01
DAV:   7    -0.429180720434E+03    0.52461E-06   -0.11831E-04  6915   0.257E-01    0.206E-01
DAV:   8    -0.429180974932E+03   -0.25450E-03   -0.70854E-04  9165   0.457E-01    0.270E-01
DAV:   9    -0.429181017539E+03   -0.42607E-04   -0.23736E-04  8670   0.232E-01    0.263E-01
DAV:  10    -0.429180908100E+03    0.10944E-03   -0.56506E-05  7455   0.168E-01    0.227E-01
DAV:  11    -0.429180795262E+03    0.11284E-03   -0.14914E-04  9150   0.220E-01    0.176E-01
DAV:  12    -0.429180806892E+03   -0.11630E-04   -0.25864E-05  5670   0.506E-02    0.176E-01
DAV:  13    -0.429180797689E+03    0.92031E-05   -0.29791E-06  3330   0.284E-02    0.169E-01
DAV:  14    -0.429180743626E+03    0.54062E-04   -0.24465E-05  4950   0.103E-01    0.131E-01
DAV:  15    -0.429180746830E+03   -0.32034E-05   -0.16116E-05  5550   0.236E-02
   1 F= -.42918075E+03 E0= -.42918075E+03  d E =-.223644E-18
```

This is critic2's table, with the atoms in order of atomic number. Volumes are in bohr³, each of 0.14818 Å³. The last column has the valence electrons in each basin, and the columns cp, ncp and mult, which label the sites, aren't used. Nor are Pop and Lap, the sums of the whole density and its Laplacian, which the cusps spoil.

```
* Integrated atomic properties
# Integrable properties 1 to 4
# Id   cp   ncp   Name  Z   mult     Volume            Pop             Lap          electrons
  1    1    1      H    1   --   5.37938674E+01  1.38578728E+00 -9.22191488E-03  1.38342706E+00
  2    2    2      H    1   --   5.39192563E+01  1.38571485E+00 -2.60507409E-02  1.38336732E+00
  3    3    3      Zn   30  --   1.07717560E+02  2.88216294E+01 -9.33380745E-03  1.11906351E+01
  4    4    4      Zn   30  --   1.07663942E+02  2.87108079E+01 -7.26349808E-02  1.11911313E+01
  5    5    5      Zn   30  --   1.07642252E+02  2.80184041E+01  1.66077522E-03  1.11911115E+01
  6    6    6      Zn   30  --   9.77400404E+01  2.78518940E+01  5.16684158E-02  1.12090482E+01
  7    7    7      Zn   30  --   9.77612277E+01  2.83200095E+01  1.62910912E-02  1.12081741E+01
  8    8    8      Zn   30  --   1.07681320E+02  2.81482011E+01  4.52634404E-03  1.11915366E+01
  9    9    9      Zn   30  --   1.07647810E+02  2.85126816E+01 -2.62472742E-02  1.11918578E+01
  10   10   10     Zn   30  --   1.07740679E+02  2.81417860E+01  3.10181787E-02  1.11909186E+01
  11   11   11     I    53  --   3.14574851E+02  5.16905532E+01 -3.16346914E-03  7.40382214E+00
  12   12   12     I    53  --   3.15430169E+02  5.15825967E+01 -3.87029538E-02  7.40668790E+00
  13   13   13     I    53  --   3.12515528E+02  5.60226263E+01  4.59190342E-02  7.40501004E+00
  14   14   14     I    53  --   2.99905433E+02  5.18330898E+01  4.63408917E-02  7.40859839E+00
  15   15   15     I    53  --   3.10983248E+02  5.16596568E+01  3.02992761E-02  7.40195980E+00
  16   16   16     I    53  --   3.12566984E+02  5.17998713E+01 -2.20001688E-02  7.40513370E+00
  17   17   17     I    53  --   3.15828662E+02  5.23332185E+01  4.97863305E-02  7.40417071E+00
  18   18   18     I    53  --   3.14184908E+02  5.41244480E+01 -3.24531353E-02  7.40636183E+00
  19   19   19     I    53  --   3.12449669E+02  5.65313120E+01  8.41884538E-02  7.40527460E+00
  20   20   20     I    53  --   3.12065642E+02  5.17121150E+01 -3.47011826E-02  7.40211795E+00
  21   21   21     I    53  --   3.13901412E+02  5.16358043E+01 -8.15370303E-02  7.40248863E+00
  22   22   22     I    53  --   3.13789247E+02  5.16824533E+01  3.55619156E-02  7.40272012E+00
  23   23   23     I    53  --   3.01148921E+02  5.15231270E+01 -7.95880983E-03  7.40870640E+00
  24   24   24     I    53  --   3.12526972E+02  5.28583104E+01 -3.32552388E-02  7.40573845E+00
------------------------------------------------------------------------------------------------
  Sum                            5.31117960E+03  9.66286098E+02 -8.83887408E-12  1.95999998E+02
```

critic2 took 11.8 s, reading the grids included, with 16 threads (Intel(R) Xeon(R) Processor).

The basins hold 196.000 of the cell's 196 valence electrons, and fill 787.04 of its 787.04 Å³. An atom's charge is the valence count that the calculation gives it, less the electrons N in its basin. Its radius is that of a sphere of the basin's volume.

| Site | Atoms | Fractional position | Valence | N | Charge (e) | Volume (Å³) | Radius (Å) |
| --- | --- | --- | --- | --- | --- | --- | --- |
| Zn1 | 1 | 0.265 0.885 0.369 | 12 | 11.191 | +0.809 | 15.96 | 1.56 |
| Zn2 | 1 | 0.628 0.404 0.093 | 12 | 11.191 | +0.809 | 15.95 | 1.56 |
| Zn3 | 1 | 0.673 0.386 0.231 | 12 | 11.191 | +0.809 | 15.95 | 1.56 |
| Zn4 | 1 | 0.076 0.786 0.958 | 12 | 11.209 | +0.791 | 14.48 | 1.51 |
| Zn5 | 1 | 0.069 0.285 0.920 | 12 | 11.208 | +0.792 | 14.49 | 1.51 |
| Zn6 | 1 | 0.895 0.379 0.647 | 12 | 11.191 | +0.809 | 15.96 | 1.56 |
| Zn7 | 1 | 0.497 0.886 0.784 | 12 | 11.192 | +0.808 | 15.95 | 1.56 |
| Zn8 | 1 | 0.339 0.883 0.508 | 12 | 11.191 | +0.809 | 15.97 | 1.56 |
| H1 | 1 | 0.075 0.406 0.956 | 1 | 1.383 | -0.383 | 7.97 | 1.24 |
| H2 | 1 | 0.065 0.906 0.922 | 1 | 1.383 | -0.383 | 7.99 | 1.24 |
| I1 | 1 | 0.158 0.391 0.195 | 7 | 7.404 | -0.404 | 46.62 | 2.23 |
| I2 | 1 | 0.316 0.383 0.473 | 7 | 7.407 | -0.407 | 46.74 | 2.23 |
| I3 | 1 | 0.696 0.887 0.267 | 7 | 7.405 | -0.405 | 46.31 | 2.23 |
| I4 | 1 | 0.592 0.940 0.991 | 7 | 7.409 | -0.409 | 44.44 | 2.20 |
| I5 | 1 | 0.112 0.409 0.057 | 7 | 7.402 | -0.402 | 46.08 | 2.22 |
| I6 | 1 | 0.245 0.385 0.333 | 7 | 7.405 | -0.405 | 46.32 | 2.23 |
| I7 | 1 | 0.781 0.886 0.405 | 7 | 7.404 | -0.404 | 46.80 | 2.24 |
| I8 | 1 | 0.642 0.904 0.128 | 7 | 7.406 | -0.406 | 46.56 | 2.23 |
| I9 | 1 | 0.472 0.387 0.749 | 7 | 7.405 | -0.405 | 46.30 | 2.23 |
| I10 | 1 | 0.013 0.898 0.821 | 7 | 7.402 | -0.402 | 46.24 | 2.23 |
| I11 | 1 | 0.854 0.884 0.544 | 7 | 7.402 | -0.402 | 46.52 | 2.23 |
| I12 | 1 | 0.379 0.381 0.611 | 7 | 7.403 | -0.403 | 46.50 | 2.23 |
| I13 | 1 | 0.551 0.437 0.887 | 7 | 7.409 | -0.409 | 44.63 | 2.20 |
| I14 | 1 | 0.915 0.880 0.683 | 7 | 7.406 | -0.406 | 46.31 | 2.23 |

For an error bar the charges were found again in r²SCAN with lighter settings: 500 eV, a 3×3×1 mesh, a grid of 60×60×600 points and no rVV10.

```
* Integrated atomic properties
# Integrable properties 1 to 4
# Id   cp   ncp   Name  Z   mult     Volume            Pop             Lap          electrons
  1    1    1      H    1   --   5.37602379E+01  1.38213540E+00 -8.56749530E-02  1.38060552E+00
  2    2    2      H    1   --   5.38780780E+01  1.38212460E+00 -5.74554424E-01  1.38057248E+00
  3    3    3      Zn   30  --   1.07047298E+02  2.90712515E+01 -1.49413558E-01  1.11763642E+01
  4    4    4      Zn   30  --   1.07023643E+02  2.83165494E+01 -1.53387392E-02  1.11772628E+01
  5    5    5      Zn   30  --   1.07005596E+02  2.87478618E+01 -3.16819662E-03  1.11770179E+01
  6    6    6      Zn   30  --   9.75553097E+01  2.86902395E+01  3.78044825E-01  1.12039404E+01
  7    7    7      Zn   30  --   9.75210975E+01  3.10809629E+01  1.64532486E-01  1.12031515E+01
  8    8    8      Zn   30  --   1.07037657E+02  2.82107929E+01  2.52028137E-02  1.11778746E+01
  9    9    9      Zn   30  --   1.07023733E+02  2.93293833E+01  8.90676558E-02  1.11779026E+01
  10   10   10     Zn   30  --   1.07087689E+02  2.93796619E+01  3.24191676E-01  1.11767940E+01
  11   11   11     I    53  --   3.14890413E+02  5.08905916E+01 -2.56738229E-02  7.41101131E+00
  12   12   12     I    53  --   3.15765160E+02  5.22656696E+01  9.02587349E-02  7.41386200E+00
  13   13   13     I    53  --   3.12838732E+02  5.28311469E+01  3.12537208E-02  7.41202310E+00
  14   14   14     I    53  --   3.00203225E+02  5.06038055E+01  4.22855243E-02  7.41576080E+00
  15   15   15     I    53  --   3.11223761E+02  5.17051132E+01 -4.07786553E-02  7.40918101E+00
  16   16   16     I    53  --   3.12900025E+02  5.33755976E+01  4.24249284E-02  7.41210622E+00
  17   17   17     I    53  --   3.16161676E+02  6.68148409E+01 -2.32013441E-01  7.41140906E+00
  18   18   18     I    53  --   3.14518335E+02  5.20044690E+01  4.42941783E-02  7.41365034E+00
  19   19   19     I    53  --   3.12765141E+02  5.12196120E+01 -1.73668645E-02  7.41244722E+00
  20   20   20     I    53  --   3.12308360E+02  5.19122579E+01 -1.03732685E-01  7.40949089E+00
  21   21   21     I    53  --   3.14221443E+02  5.16807014E+01 -1.31200150E-01  7.40949013E+00
  22   22   22     I    53  --   3.14110921E+02  5.15139591E+01 -2.38002079E-02  7.40958163E+00
  23   23   23     I    53  --   3.01473456E+02  5.26898931E+01  1.20372325E-01  7.41584351E+00
  24   24   24     I    53  --   3.12858614E+02  5.16222560E+01  5.07868290E-02  7.41266326E+00
------------------------------------------------------------------------------------------------
  Sum                            5.31117960E+03  9.76720877E+02  2.00094871E-11  1.96000007E+02
```

critic2 took 4.2 s, reading the grids included, with 16 threads (Intel(R) Xeon(R) Processor).

Then they were found with those settings in the hybrid HSE06.

```
       N       E                     dE             d eps       ncg     rms          rms(c)
DAV:   1    -0.601628046839E+02   -0.60163E+02   -0.29122E+00  2112   0.332E+01    0.112E+00
DAV:   2    -0.602329863261E+02   -0.70182E-01   -0.75516E-01  1968   0.451E+00    0.945E-01
DAV:   3    -0.602262711593E+02    0.67152E-02   -0.52181E-02  2196   0.248E+00    0.641E-01
DAV:   4    -0.602239312085E+02    0.23400E-02   -0.94486E-03  1716   0.114E+00    0.439E-01
DAV:   5    -0.602232246034E+02    0.70661E-03   -0.29314E-03  1140   0.370E-01    0.309E-01
DAV:   6    -0.602229609810E+02    0.26362E-03   -0.91076E-04   960   0.142E-01    0.226E-01
DAV:   7    -0.602228410060E+02    0.11997E-03   -0.39782E-04   744   0.133E-01    0.168E-01
DAV:   8    -0.602227940413E+02    0.46965E-04   -0.32038E-04   708   0.132E-01    0.125E-01
DAV:   9    -0.602227839421E+02    0.10099E-04   -0.25434E-04   708   0.116E-01    0.932E-02
DAV:  10    -0.602227877164E+02   -0.37743E-05   -0.19126E-04   708   0.110E-01    0.690E-02
DAV:  11    -0.602227946671E+02   -0.69507E-05   -0.13124E-04   708   0.921E-02    0.517E-02
DAV:  12    -0.602228016204E+02   -0.69533E-05   -0.92348E-05   708   0.817E-02    0.382E-02
DAV:  13    -0.602228068273E+02   -0.52070E-05   -0.60340E-05   708   0.703E-02    0.288E-02
DAV:  14    -0.602228107200E+02   -0.38926E-05   -0.40717E-05   708   0.592E-02
   1 F= -.60222811E+02 E0= -.60222811E+02  d E =-.954860E-16
```

```
* Integrated atomic properties
# Integrable properties 1 to 4
# Id   cp   ncp   Name  Z   mult     Volume            Pop             Lap          electrons
  1    1    1      H    1   --   5.41961626E+01  1.38410397E+00 -7.17601960E-02  1.38249328E+00
  2    2    2      H    1   --   5.43135522E+01  1.38405906E+00 -5.05020136E-01  1.38243125E+00
  3    3    3      Zn   30  --   1.05864373E+02  2.90486595E+01 -1.54031033E-01  1.11538634E+01
  4    4    4      Zn   30  --   1.05829306E+02  2.82936110E+01 -2.16834258E-02  1.11544249E+01
  5    5    5      Zn   30  --   1.05809363E+02  2.87249193E+01  4.71114167E-03  1.11541414E+01
  6    6    6      Zn   30  --   9.65972448E+01  2.86762278E+01  3.51788490E-01  1.11898036E+01
  7    7    7      Zn   30  --   9.65748811E+01  3.10671273E+01  9.97174055E-02  1.11894004E+01
  8    8    8      Zn   30  --   1.05840531E+02  2.81879096E+01  2.59438033E-02  1.11550150E+01
  9    9    9      Zn   30  --   1.05826181E+02  2.93064105E+01  7.34453631E-02  1.11550230E+01
  10   10   10     Zn   30  --   1.05896124E+02  2.93568548E+01  1.99382106E-01  1.11540489E+01
  11   11   11     I    53  --   3.15476368E+02  5.09019439E+01 -3.37987453E-03  7.42221916E+00
  12   12   12     I    53  --   3.16362941E+02  5.22770447E+01  1.74522887E-01  7.42515936E+00
  13   13   13     I    53  --   3.13445749E+02  5.28427606E+01  1.92174718E-02  7.42361959E+00
  14   14   14     I    53  --   3.00714610E+02  5.06160115E+01  2.63231614E-02  7.42799341E+00
  15   15   15     I    53  --   3.11824735E+02  5.17163438E+01 -2.44497110E-03  7.42058253E+00
  16   16   16     I    53  --   3.13504523E+02  5.33870689E+01 -3.49581551E-04  7.42361036E+00
  17   17   17     I    53  --   3.16746122E+02  6.68259948E+01 -1.75980328E-01  7.42253842E+00
  18   18   18     I    53  --   3.15124478E+02  5.20158984E+01  5.22636229E-02  7.42510451E+00
  19   19   19     I    53  --   3.13376209E+02  5.12311930E+01 -2.67215908E-02  7.42403730E+00
  20   20   20     I    53  --   3.12909600E+02  5.19234105E+01 -8.49185529E-02  7.42083391E+00
  21   21   21     I    53  --   3.14811744E+02  5.16920682E+01 -1.24806580E-01  7.42085224E+00
  22   22   22     I    53  --   3.14698888E+02  5.15252658E+01 -3.70463834E-03  7.42089183E+00
  23   23   23     I    53  --   3.01974027E+02  5.27019677E+01  1.01595045E-01  7.42782328E+00
  24   24   24     I    53  --   3.13461886E+02  5.16338190E+01  4.58904105E-02  7.42409562E+00
------------------------------------------------------------------------------------------------
  Sum                            5.31117960E+03  9.76720673E+02 -4.93721036E-12  1.96000007E+02
```

The error bar is the root of the sum of the squares of the two changes in each element's mean. It covers the settings and the choice between these two functionals, and not the choice of how to divide space.

| Element | First run (e) | Lighter settings (e) | HSE06 (e) | ± |
| --- | --- | --- | --- | --- |
| Zn | +0.804 | +0.816 | +0.837 | 0.024 |
| H | -0.383 | -0.381 | -0.382 | 0.003 |
| I | -0.405 | -0.412 | -0.424 | 0.014 |

Hirshfeld's rule divides space otherwise. It shares the density at each point among the atoms in proportion to their free, neutral densities, and usually gives smaller charges. Here it was applied to the smooth valence density of the first run.

```
* Integrated atomic properties
# Integrable properties 1 to 4
# Id   cp   ncp   Name  Z   mult     Volume            Pop             Lap          electrons
  1    1    1      H    1   --   4.08837305E+01  1.13606731E+00  5.64493987E-01  1.12672763E+00
  2    2    2      H    1   --   4.09881753E+01  1.13604692E+00  5.64612101E-01  1.12673768E+00
  3    3    3      Zn   30  --   1.57072980E+02  2.94027972E+01  1.55943776E-01  1.17419674E+01
  4    4    4      Zn   30  --   1.56860303E+02  2.92919007E+01  1.56255416E-01  1.17422639E+01
  5    5    5      Zn   30  --   1.56918827E+02  2.85996871E+01  1.60873788E-01  1.17424659E+01
  6    6    6      Zn   30  --   1.38020100E+02  2.84272368E+01 -4.27398795E-01  1.17745288E+01
  7    7    7      Zn   30  --   1.38116083E+02  2.88949550E+01 -4.31099902E-01  1.17732313E+01
  8    8    8      Zn   30  --   1.56856263E+02  2.87291493E+01  1.58879081E-01  1.17425847E+01
  9    9    9      Zn   30  --   1.56778356E+02  2.90935986E+01  1.57374226E-01  1.17427395E+01
  10   10   10     Zn   30  --   1.57153916E+02  2.87230684E+01  1.60770666E-01  1.17423194E+01
  11   11   11     I    53  --   2.89936717E+02  5.13996322E+01 -7.65192216E-02  7.12804080E+00
  12   12   12     I    53  --   2.90520709E+02  5.12916595E+01 -8.50627571E-02  7.13050790E+00
  13   13   13     I    53  --   2.87853118E+02  5.57322697E+01 -8.45075100E-02  7.12944009E+00
  14   14   14     I    53  --   2.73044955E+02  5.15093049E+01 -1.32049099E-01  7.10167912E+00
  15   15   15     I    53  --   2.86130301E+02  5.13674556E+01 -7.80298733E-02  7.12493799E+00
  16   16   16     I    53  --   2.87899482E+02  5.15095531E+01 -8.17350249E-02  7.12958410E+00
  17   17   17     I    53  --   2.91114725E+02  5.20423803E+01 -7.42841498E-02  7.12840631E+00
  18   18   18     I    53  --   2.89367428E+02  5.38335612E+01 -8.24620289E-02  7.13027883E+00
  19   19   19     I    53  --   2.87767617E+02  5.62408187E+01 -8.35553538E-02  7.12961966E+00
  20   20   20     I    53  --   2.87128803E+02  5.14196846E+01 -7.81389215E-02  7.12492684E+00
  21   21   21     I    53  --   2.89418560E+02  5.13454392E+01 -7.56255630E-02  7.12724538E+00
  22   22   22     I    53  --   2.89307480E+02  5.13919473E+01 -7.46346894E-02  7.12736006E+00
  23   23   23     I    53  --   2.74201417E+02  5.11999712E+01 -1.29958378E-01  7.10232191E+00
  24   24   24     I    53  --   2.87839553E+02  5.25679134E+01 -8.41417729E-02  7.13008298E+00
------------------------------------------------------------------------------------------------
  Sum                            5.31117960E+03  9.66286098E+02  3.29353905E-11  1.95999998E+02
```

critic2 took 14.1 s, reading the grids included, with 16 threads (Intel(R) Xeon(R) Processor).

| Element | Valence | Mean N | Hirshfeld charge (e) | Bader charge (e) |
| --- | --- | --- | --- | --- |
| Zn | 12 | 11.750 | +0.250 | +0.804 |
| H | 1 | 1.127 | -0.127 | -0.383 |
| I | 7 | 7.125 | -0.125 | -0.405 |

The nominal charges are oxidation states that were assumed with the composition, and not calculated, so they need not be this structure's. Against them the mean Bader charges are Zn +0.80 for +2 (40%), H -0.38 for -1 (38%) and I -0.40 for -1 (40%).

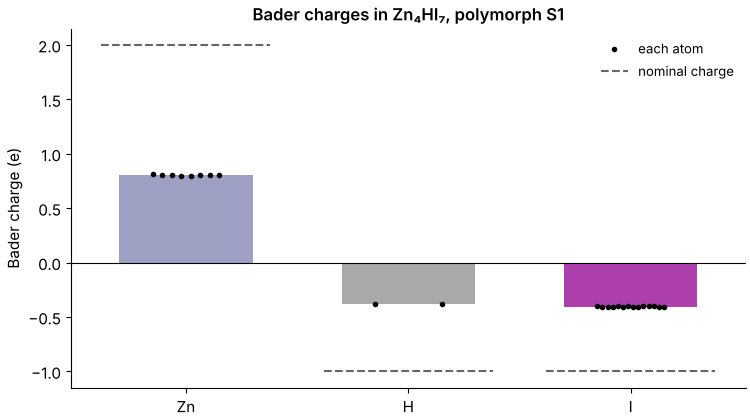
The Bader charge of each atom (dots) and each element's mean (bars), with the assumed nominal charges (dashed).

Neighbours are pairs with no third atom in the sphere that they span, and within 1.2 times either atom's nearest distance, with each distance scaled by the two covalent radii. A contact with under a fifth of the density of the densest one between the same elements is left out, as is one whose line dips twice. Along each pair's straight line the density of all electrons was interpolated, and its least value found. That lies close to the bond critical point of an unbent bond. It is low where closed shells touch, and higher where electrons are shared. Its place divides the distance into two radii.

| Pair | Distance (Å) | In the cell | Least density (e/Å³) | First radius (Å) | Second radius (Å) |
| --- | --- | --- | --- | --- | --- |
| Zn4–H1 | 1.627 | 1 | 0.633 | 0.99 | 0.63 |
| Zn5–H2 | 1.628 | 1 | 0.632 | 0.99 | 0.63 |
| Zn4–H2 | 1.659 | 1 | 0.594 | 1.01 | 0.65 |
| Zn5–H1 | 1.660 | 1 | 0.593 | 1.01 | 0.65 |
| Zn5–I13 | 2.612 | 1 | 0.383 | 1.12 | 1.49 |
| Zn4–I4 | 2.618 | 1 | 0.378 | 1.13 | 1.49 |
| Zn4–I4 | 2.624 | 1 | 0.374 | 1.13 | 1.50 |
| Zn3–I1 | 2.625 | 1 | 0.375 | 1.13 | 1.50 |
| Zn8–I11 | 2.626 | 1 | 0.375 | 1.13 | 1.50 |
| Zn7–I10 | 2.627 | 1 | 0.374 | 1.13 | 1.50 |
| Zn5–I13 | 2.628 | 1 | 0.371 | 1.13 | 1.50 |
| Zn6–I12 | 2.628 | 1 | 0.374 | 1.13 | 1.50 |
| Zn1–I7 | 2.631 | 1 | 0.371 | 1.13 | 1.50 |
| Zn2–I5 | 2.631 | 1 | 0.372 | 1.13 | 1.50 |
| Zn2–I5 | 2.633 | 1 | 0.370 | 1.13 | 1.50 |
| Zn6–I12 | 2.634 | 1 | 0.370 | 1.13 | 1.50 |
| Zn1–I7 | 2.635 | 1 | 0.369 | 1.13 | 1.50 |
| Zn7–I10 | 2.635 | 1 | 0.369 | 1.13 | 1.50 |
| Zn7–I9 | 2.636 | 1 | 0.369 | 1.13 | 1.50 |
| Zn3–I3 | 2.637 | 1 | 0.368 | 1.13 | 1.50 |
| Zn6–I14 | 2.638 | 1 | 0.367 | 1.13 | 1.50 |
| Zn3–I1 | 2.639 | 1 | 0.366 | 1.13 | 1.50 |
| Zn8–I11 | 2.639 | 1 | 0.367 | 1.13 | 1.50 |
| Zn1–I6 | 2.640 | 2 | 0.366 | 1.14 | 1.50 |
| Zn2–I8 | 2.640 | 1 | 0.365 | 1.14 | 1.50 |
| Zn8–I2 | 2.640 | 1 | 0.365 | 1.14 | 1.50 |
| Zn2–I8 | 2.641 | 1 | 0.365 | 1.14 | 1.51 |
| Zn8–I2 | 2.642 | 1 | 0.364 | 1.14 | 1.51 |
| Zn3–I3 | 2.643 | 1 | 0.364 | 1.14 | 1.51 |
| Zn6–I14 | 2.643 | 1 | 0.363 | 1.14 | 1.51 |
| Zn7–I9 | 2.645 | 1 | 0.362 | 1.14 | 1.51 |

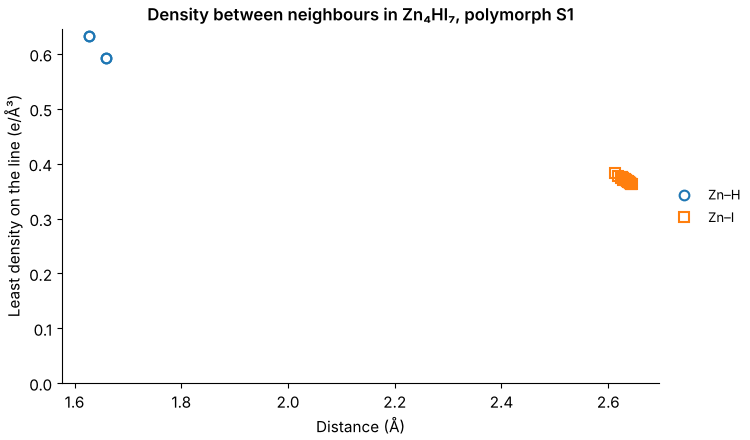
The least electron density on the straight line between each pair of neighbours, against their distance.

This is the density in e/Å³ along the densest contact of each pair of elements, against the share of the way from the first atom to the second.

| Share | Zn–H, 1.63 Å | Zn–I, 2.61 Å |
| --- | --- | --- |
| 0.15 | 56.6 | 20.4 |
| 0.20 | 34.9 | 6.39 |
| 0.25 | 17.9 | 2.15 |
| 0.30 | 8.66 | 0.896 |
| 0.35 | 4.24 | 0.508 |
| 0.40 | 2.21 | 0.395 |
| 0.45 | 1.29 | 0.389 |
| 0.50 | 0.87 | 0.443 |
| 0.55 | 0.69 | 0.544 |
| 0.60 | 0.634 | 0.705 |
| 0.65 | 0.649 | 0.966 |
| 0.70 | 0.721 | 1.54 |
| 0.75 | 0.85 | 3.36 |
| 0.80 | 1.04 | 9.89 |
| 0.85 | 1.29 | 27.4 |

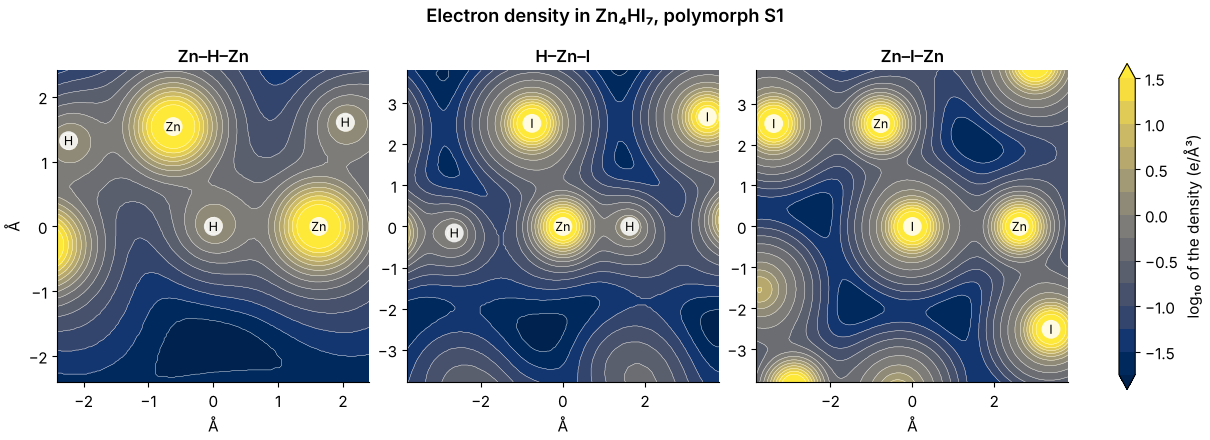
The density of all electrons in planes through Zn–H–Zn, H–Zn–I and Zn–I–Zn, with contours a quarter of a decade apart. Atoms within 0.35 Å of a plane are labelled.

The electron localisation function, ELF, is near 1 where electrons pair, 0.5 in a uniform gas, and near 0 between closed shells. It was found from the smooth valence orbitals on a grid of 28×28×270 points, so it is only qualitative near a nucleus, and means nothing inside the cores. These are its values along the same lines.

| Share | Zn–H | Zn–I |
| --- | --- | --- |
| 0.25 | 0.01 | 0.13 |
| 0.30 | 0.04 | 0.18 |
| 0.35 | 0.09 | 0.18 |
| 0.40 | 0.15 | 0.24 |
| 0.45 | 0.21 | 0.46 |
| 0.50 | 0.25 | 0.70 |
| 0.55 | 0.29 | 0.82 |
| 0.60 | 0.41 | 0.86 |
| 0.65 | 0.60 | 0.86 |
| 0.70 | 0.79 | 0.84 |
| 0.75 | 0.94 | 0.79 |

| Pair | Mean ELF where the density is least |
| --- | --- |
| Zn–H | 0.44 |
| Zn–I | 0.35 |

Its maxima above 0.6 that lie over 0.45 Å from every nucleus mark bonding pairs, lone pairs, or the closed outer shell of an anion or a cation. One this close to a heavy atom can lie inside its core. In a void with almost no density the function is unreliable. Those over 0.5 Å beyond the nearest atom's covalent radius aren't listed. This is the highest beside each site.

| Nearest site | ELF | Fractional position | Distance (Å) | Next nearest | Its distance (Å) |
| --- | --- | --- | --- | --- | --- |
| I9 | 0.92 | 0.679 0.393 0.741 | 0.96 | Zn7 | 2.97 |
| I3 | 0.92 | 0.500 0.893 0.278 | 0.97 | Zn3 | 3.04 |
| I14 | 0.92 | 0.714 0.893 0.693 | 0.97 | Zn6 | 3.00 |
| I8 | 0.92 | 0.857 0.893 0.137 | 0.97 | Zn2 | 2.98 |
| I10 | 0.92 | 0.000 0.107 0.830 | 0.98 | Zn7 | 2.98 |
| I11 | 0.92 | 0.857 0.107 0.552 | 1.01 | Zn8 | 2.99 |
| I6 | 0.92 | 0.464 0.393 0.326 | 1.00 | Zn1 | 2.97 |
| I7 | 0.92 | 0.786 0.679 0.415 | 0.98 | Zn1 | 3.04 |
| I13 | 0.92 | 0.536 0.286 0.870 | 0.98 | Zn5 | 2.98 |
| I4 | 0.92 | 0.607 0.179 0.993 | 1.03 | H1 | 2.78 |
| I12 | 0.92 | 0.357 0.179 0.600 | 0.99 | Zn6 | 3.02 |
| I2 | 0.92 | 0.107 0.393 0.463 | 0.96 | Zn8 | 3.01 |
| I1 | 0.92 | 0.143 0.607 0.189 | 0.97 | Zn3 | 2.94 |
| I5 | 0.92 | 0.107 0.607 0.048 | 0.93 | Zn2 | 3.00 |

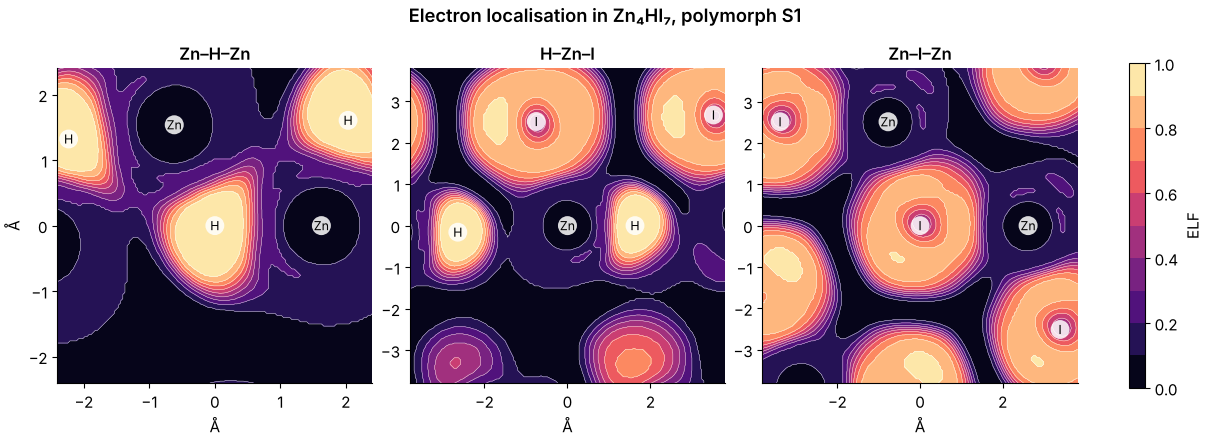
The electron localisation function of the valence electrons in planes through Zn–H–Zn, H–Zn–I and Zn–I–Zn. Atoms within 0.35 Å of a plane are labelled, and values inside their cores mean nothing. Any specks or ragged edges where the density is low are numerical noise.

VASP averages an electron's electrostatic energy in the smooth density over a small sphere round each nucleus. Between atoms of one element, a lower energy tends to bind the core electrons more tightly. It isn't a core level, which also feels exchange and correlation, and the true shape of the atom's own shells inside its sphere. So calculated core levels can split by more or less. These are VASP's values in eV, with the atoms in order of atomic number.

```
 average (electrostatic) potential at core
       1 -33.3897       2 -33.3869       3 -71.5284       4 -71.5225       5 -71.5274
       6 -71.3706       7 -71.3825       8 -71.5195       9 -71.5146      10 -71.5223
      11 -98.0388      12 -98.0285      13 -98.0471      14 -98.0216      15 -98.0399
      16 -98.0454      17 -98.0353      18 -98.0296      19 -98.0342      20 -98.0377
      21 -98.0399      22 -98.0412      23 -98.0186      24 -98.0357
```

| Site | Energy at the core (eV) | Below the element's mean (eV) | Madelung potential of the Bader charges (V) | Of the nominal charges (V) |
| --- | --- | --- | --- | --- |
| Zn1 | -71.528 | +0.04 | -5.81 | -14.28 |
| Zn2 | -71.522 | +0.04 | -5.89 | -14.55 |
| Zn3 | -71.527 | +0.04 | -5.81 | -14.27 |
| Zn4 | -71.371 | -0.12 | -6.02 | -15.57 |
| Zn5 | -71.382 | -0.10 | -6.03 | -15.57 |
| Zn6 | -71.519 | +0.03 | -5.88 | -14.60 |
| Zn7 | -71.515 | +0.03 | -5.89 | -14.61 |
| Zn8 | -71.522 | +0.04 | -5.89 | -14.57 |
| H1 | -33.390 | 0.00 | +8.30 | +20.97 |
| H2 | -33.387 | 0.00 | +8.30 | +20.97 |
| I1 | -98.039 | 0.00 | +3.50 | +8.75 |
| I2 | -98.028 | -0.01 | +3.46 | +8.56 |
| I3 | -98.047 | +0.01 | +3.56 | +8.88 |
| I4 | -98.022 | -0.01 | +3.54 | +8.63 |
| I5 | -98.040 | 0.00 | +3.42 | +8.47 |
| I6 | -98.045 | +0.01 | +3.56 | +8.88 |
| I7 | -98.035 | 0.00 | +3.50 | +8.73 |
| I8 | -98.030 | -0.01 | +3.47 | +8.59 |
| I9 | -98.034 | 0.00 | +3.47 | +8.56 |
| I10 | -98.038 | 0.00 | +3.41 | +8.42 |
| I11 | -98.040 | 0.00 | +3.43 | +8.45 |
| I12 | -98.041 | +0.01 | +3.43 | +8.44 |
| I13 | -98.019 | -0.02 | +3.53 | +8.60 |
| I14 | -98.036 | 0.00 | +3.47 | +8.56 |

The Madelung potentials are Ewald sums over point charges at the other nuclei. A higher one binds electrons more tightly, but it leaves out the atom's own charge and the shapes of its neighbours, so it need not follow small shifts. Their energy, E = ½ Σ qV, is -1.34 eV per atom with the Bader charges and -8.30 with the nominal ones.

## Thermal expansion and heat capacity of polymorph S1

The phonons here are calculated in the learned interatomic potential that was used for the structure search.

A harmonic crystal doesn't expand. A real one does because its frequencies change with strain, so that straining it can lower the phonons' free energy at the cost of some elastic energy. Two routes are taken. The first expands to first order about the static structure, which gives every direction. The second finds the least of the free energy over several volumes, which also gives the bulk modulus against temperature, but it keeps the static shape of the cell at each volume. Neither includes the change of frequency that the phonons' own amplitudes bring.

### Polymorph S1

The structure (P1, 24 atoms) was taken from DFT and relaxed again in the learned potential, since phonons need a structure at rest in the forces that are used. Its volume went from 32.793 to 32.385 Å³ per atom, a change of −1.2%, and the furthest that an atom moved within the cell was 0.163 Å. The conventional cell is then a = 4.139, b = 4.215 and c = 44.593 Å, with α = 90.0°, β = 87.3° and γ = 90.0°.

The force constants come from moving each of the 24 atoms of the primitive cell by ±0.02 Å along three axes, in a supercell of 480 atoms whose shortest repeat is 18.6 Å. On a mesh of 20×20×2 wave vectors, which avoids Γ, the frequencies reach 53.90 THz and average 5.59 THz. As interpolated, the lowest is imaginary, at 0.07i THz, and the 0.03% of the modes that are imaginary or under 0.1 THz are left out of every sum.

The softest interpolated modes were calculated again in supercells that hold their wave vectors, which are given in the conventional cell's reciprocal axes.

| q | Atoms in the supercell | Lowest mode as interpolated (THz) | Calculated directly (THz) |
| --- | --- | --- | --- |
| (1/5, 0, 1/5) | 120 | 0.15i | 0.43 |
| (−1/5, 0, 0) | 120 | 0.15i | 0.43 |

The mesh's modes are spread as follows, per atom of the crystal. Each mode is divided among the elements by their shares of its kinetic energy.

| Frequency (THz) | All | H | Zn | I |
| --- | --- | --- | --- | --- |
| 0.00 to 1.80 | 1.0372 | 0.0007 | 0.1983 | 0.8381 |
| 1.80 to 3.59 | 0.6041 | 0.0005 | 0.1361 | 0.4675 |
| 3.59 to 5.39 | 0.7192 | 0.0006 | 0.3763 | 0.3423 |
| 5.39 to 7.19 | 0.3892 | 0.0006 | 0.2872 | 0.1013 |
| 10.78 to 12.58 | 0.0310 | 0.0309 | 0.0000 | 0.0001 |
| 12.58 to 14.38 | 0.0217 | 0.0215 | 0.0000 | 0.0001 |
| 14.38 to 16.17 | 0.0277 | 0.0275 | 0.0001 | 0.0002 |
| 16.17 to 17.97 | 0.0029 | 0.0029 | 0.0000 | 0.0000 |
| 34.14 to 35.94 | 0.0742 | 0.0730 | 0.0012 | 0.0000 |
| 35.94 to 37.74 | 0.0092 | 0.0090 | 0.0002 | 0.0000 |
| 46.72 to 48.52 | 0.0015 | 0.0014 | 0.0000 | 0.0000 |
| 48.52 to 50.31 | 0.0187 | 0.0186 | 0.0002 | 0.0000 |
| 50.31 to 52.11 | 0.0192 | 0.0190 | 0.0001 | 0.0000 |
| 52.11 to 53.91 | 0.0440 | 0.0437 | 0.0002 | 0.0000 |

#### Heat capacity and entropy

With x = hν/kT, a mode adds k·x²eˣ/(eˣ − 1)² to the heat capacity, k[x/(eˣ − 1) − ln(1 − e⁻ˣ)] to the entropy, and hν/2 + kT ln(1 − e⁻ˣ) to the free energy. These are averaged over the mesh, and given per atom. The mean square frequency is 125.71 THz², which corresponds to a Debye temperature of (h/k)·√(5⟨ν²⟩/3) = 695 K.

| T (K) | Free energy (meV) | Energy (meV) | Entropy (k) | Cv (k) | Cv (J/(g K)) |
| --- | --- | --- | --- | --- | --- |
| 0 | 34.69 | 34.69 | 0.0000 | 0.0000 | 0.0000 |
| 30 | 34.19 | 35.71 | 0.5889 | 0.9757 | 0.0846 |
| 40 | 33.54 | 36.69 | 0.9122 | 1.2754 | 0.1106 |
| 50 | 32.62 | 37.90 | 1.2242 | 1.5232 | 0.1321 |
| 75 | 29.20 | 41.70 | 1.9341 | 1.9718 | 0.1709 |
| 100 | 24.36 | 46.26 | 2.5415 | 2.2404 | 0.1942 |
| 125 | 18.31 | 51.28 | 3.0604 | 2.4044 | 0.2084 |
| 150 | 11.23 | 56.58 | 3.5088 | 2.5101 | 0.2176 |
| 200 | −5.55 | 67.69 | 4.2498 | 2.6334 | 0.2283 |
| 250 | −25.19 | 79.20 | 4.8453 | 2.7016 | 0.2342 |
| 300 | −47.17 | 90.94 | 5.3421 | 2.7459 | 0.2381 |
| 350 | −71.12 | 102.84 | 5.7679 | 2.7784 | 0.2409 |
| 400 | −96.79 | 114.87 | 6.1406 | 2.8043 | 0.2431 |
| 450 | −123.98 | 127.00 | 6.4722 | 2.8259 | 0.2450 |
| 500 | −152.52 | 139.22 | 6.7709 | 2.8444 | 0.2466 |
| 600 | −213.18 | 163.86 | 7.2923 | 2.8744 | 0.2492 |
| 700 | −277.98 | 188.74 | 7.7372 | 2.8974 | 0.2512 |
| 800 | −346.36 | 213.79 | 8.1253 | 2.9151 | 0.2527 |
| 900 | −417.89 | 238.97 | 8.4695 | 2.9289 | 0.2539 |
| 1000 | −492.23 | 264.26 | 8.7787 | 2.9398 | 0.2549 |

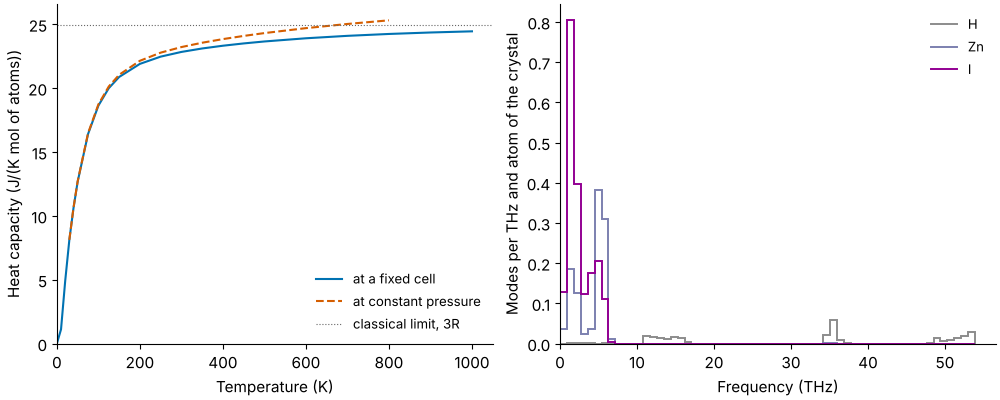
The lattice's heat capacity in S1 (left), and the density of the phonons from which it comes, divided among the elements by their shares of each mode's kinetic energy (right). The curve at constant pressure ends before the strain from warming passes 1.7% in the mean or 3% in one direction.

#### Stiffness

The cell was strained by ±0.6% in each of the six Voigt directions, with shears as engineering strains, and its atoms were relaxed each time. x, y and z are the Cartesian axes in which the conventional cell's unit vectors are a = (−1.000, 0.000, 0.000), b = (0.000, −1.000, 0.000), c = (−0.046, 0.000, 0.999). Stresses are in GPa, and positive in tension.

| Strain | xx | yy | zz | yz | xz | xy | Energy (meV/atom) | Largest shift (Å) |
| --- | --- | --- | --- | --- | --- | --- | --- | --- |
| +xx | 0.298 | 0.022 | 0.064 | 0.000 | 0.000 | 0.000 | 0.182 | 0.012 |
| −xx | −0.310 | −0.023 | −0.067 | 0.000 | 0.000 | 0.000 | 0.187 | 0.012 |
| +yy | 0.022 | 0.267 | 0.059 | 0.000 | 0.000 | 0.000 | 0.163 | 0.008 |
| −yy | −0.024 | −0.277 | −0.062 | 0.000 | 0.000 | 0.000 | 0.167 | 0.008 |
| +zz | 0.063 | 0.058 | 0.108 | 0.000 | 0.000 | 0.000 | 0.066 | 0.009 |
| −zz | −0.069 | −0.063 | −0.116 | 0.000 | 0.000 | 0.000 | 0.069 | 0.008 |
| +yz | −0.001 | −0.001 | −0.002 | 0.055 | 0.000 | 0.000 | 0.033 | 0.011 |
| −yz | −0.001 | −0.001 | −0.002 | −0.054 | 0.000 | 0.000 | 0.033 | 0.011 |
| +xz | −0.001 | −0.001 | −0.002 | 0.000 | 0.056 | 0.000 | 0.034 | 0.018 |
| −xz | −0.001 | −0.001 | −0.002 | 0.000 | −0.056 | 0.000 | 0.034 | 0.018 |
| +xy | 0.000 | 0.000 | −0.001 | 0.000 | 0.000 | 0.031 | 0.021 | 0.003 |
| −xy | 0.000 | 0.000 | −0.001 | 0.000 | 0.000 | −0.031 | 0.021 | 0.003 |

Each column of the stiffness is the difference between two such stresses over 0.012. So C₁₁ = (0.298 − (−0.310))/0.012 = 50.6 GPa. Making the matrix symmetric and giving it the relaxed structure's symmetry changes no entry by more than 0.1 GPa.

| C (GPa) | xx | yy | zz | yz | xz | xy |
| --- | --- | --- | --- | --- | --- | --- |
| xx | 50.6 | 3.8 | 11.0 | 0.0 | 0.0 | 0.0 |
| yy | 3.8 | 45.4 | 10.1 | 0.0 | 0.0 | 0.0 |
| zz | 11.0 | 10.1 | 18.7 | 0.0 | 0.0 | 0.0 |
| yz | 0.0 | 0.0 | 0.0 | 9.1 | 0.0 | 0.0 |
| xz | 0.0 | 0.0 | 0.0 | 0.0 | 9.4 | 0.0 |
| xy | 0.0 | 0.0 | 0.0 | 0.0 | 0.0 | 5.2 |

Its least eigenvalue is 5.2 GPa, so it resists every strain. Its inverse is the compliance S, and one over the sum of S's upper left nine entries is the static bulk modulus under even pressure, 15.8 GPa.

#### Grüneisen parameters

The force constants were calculated again in each of the twelve strained cells. A mode with eigenvector e and angular frequency ω then has γᵢ = −⟨e|∂D/∂εᵢ|e⟩/(2ω²) = −∂ln ω/∂εᵢ, where D is the dynamical matrix, and its volume parameter is the mean of γ along x, y and z. The optical modes at Γ are these. Each tensor is given the relaxed structure's symmetry, since a supercell can have less. Modes within 0.005 THz share their mean. No separate long-range electric term is added to the phonons, so the splitting of longitudinal from transverse optical modes is missing at Γ and rough near it.

| Mode | THz | Mostly | γ xx | γ yy | γ zz | γ volume |
| --- | --- | --- | --- | --- | --- | --- |
| 4 | 0.28 | I 77% | 2.98 | 2.69 | 6.50 | 4.06 |
| 5 | 0.29 | I 75% | 2.98 | 2.69 | 6.50 | 4.06 |
| 6 | 0.31 | I 76% | 3.44 | 1.97 | 6.71 | 4.04 |
| 7 | 0.32 | I 80% | 2.32 | 3.18 | 6.51 | 4.01 |
| 8 | 0.43 | I 75% | 3.42 | 3.57 | 6.24 | 4.41 |
| 9 | 0.43 | I 79% | 3.42 | 3.57 | 6.24 | 4.41 |
| 10 | 0.53 | I 73% | 3.42 | 2.46 | 6.80 | 4.23 |
| 11 | 0.55 | I 77% | 2.64 | 3.14 | 6.87 | 4.22 |
| 12 | 0.57 | I 76% | 3.61 | 2.50 | 7.07 | 4.39 |
| 13 | 0.58 | I 78% | 2.54 | 3.26 | 6.69 | 4.16 |
| 14 | 0.73 | I 78% | 2.75 | 3.65 | 7.28 | 4.56 |
| 15 | 0.74 | I 78% | 3.68 | 2.11 | 7.12 | 4.30 |
| 16 | 0.76 | I 80% | 3.14 | 2.91 | 7.19 | 4.42 |
| 17 | 0.76 | I 75% | 3.14 | 2.91 | 7.19 | 4.42 |
| 18 | 0.79 | I 75% | 3.92 | 3.61 | 6.27 | 4.60 |
| 19 | 0.80 | I 79% | 3.92 | 3.61 | 6.27 | 4.60 |
| 20 | 1.01 | I 75% | 4.22 | 3.46 | 6.72 | 4.80 |
| 21 | 1.03 | I 79% | 4.10 | 3.67 | 6.62 | 4.80 |
| 22 | 1.31 | I 83% | −1.05 | −0.61 | −0.48 | −0.71 |
| 23 | 1.32 | I 81% | −0.70 | −0.86 | −0.50 | −0.69 |
| 24 | 1.33 | I 82% | −0.72 | −0.65 | −0.42 | −0.60 |
| 25 | 1.33 | I 80% | −0.72 | −0.65 | −0.42 | −0.60 |
| 26 | 1.37 | I 81% | −0.45 | −0.33 | 0.20 | −0.19 |
| 27 | 1.37 | I 79% | −0.45 | −0.33 | 0.20 | −0.19 |
| 28 | 1.37 | I 80% | −0.45 | −0.33 | 0.20 | −0.19 |
| 29 | 1.38 | I 80% | −0.15 | −0.44 | 0.21 | −0.13 |
| 30 | 1.40 | I 79% | −0.38 | −0.17 | 0.47 | −0.03 |
| 31 | 1.44 | I 79% | −0.07 | −0.06 | 0.65 | 0.17 |
| 32 | 1.44 | I 84% | −0.11 | −0.08 | 0.72 | 0.18 |
| 33 | 1.44 | I 83% | −0.11 | −0.08 | 0.72 | 0.18 |
| 34 | 1.47 | I 62% | 0.35 | 0.16 | 0.88 | 0.46 |
| 35 | 1.49 | I 95% | 0.81 | 0.65 | 1.52 | 0.99 |
| 36 | 1.82 | I 70% | 1.17 | 1.33 | 0.91 | 1.14 |
| 37 | 2.51 | Zn 54% | 0.16 | 0.30 | 0.80 | 0.42 |
| 38 | 3.37 | I 100% | 0.76 | 0.89 | 0.33 | 0.66 |
| 39 | 3.40 | I 100% | 0.86 | 0.95 | 0.43 | 0.75 |
| 40 | 3.44 | I 100% | 0.92 | 1.00 | 0.59 | 0.84 |
| 41 | 3.48 | I 100% | 0.99 | 1.09 | 0.72 | 0.94 |
| 42 | 3.52 | I 100% | 1.05 | 1.06 | 0.84 | 0.98 |
| 43 | 3.54 | I 100% | 1.09 | 1.14 | 0.92 | 1.05 |
| 44 | 4.13 | Zn 86% | 0.19 | −0.33 | 0.30 | 0.06 |
| 45 | 4.56 | Zn 60% | 0.33 | 1.73 | 0.79 | 0.95 |
| 46 | 4.56 | Zn 60% | 0.33 | 1.73 | 0.79 | 0.95 |
| 47 | 4.56 | Zn 61% | 0.33 | 1.73 | 0.79 | 0.95 |
| 48 | 4.57 | Zn 61% | 0.30 | 1.69 | 0.79 | 0.93 |
| 49 | 4.66 | Zn 59% | 1.33 | 0.29 | 0.69 | 0.77 |
| 50 | 4.66 | Zn 61% | 1.41 | 0.26 | 0.74 | 0.80 |
| 51 | 4.67 | Zn 61% | 0.96 | 0.95 | 0.87 | 0.93 |
| 52 | 4.67 | Zn 58% | 0.96 | 0.95 | 0.87 | 0.93 |
| 53 | 4.67 | Zn 62% | 0.91 | 0.95 | 0.87 | 0.91 |
| 54 | 4.68 | Zn 58% | 0.91 | 0.95 | 0.87 | 0.91 |
| 55 | 4.70 | Zn 62% | 1.35 | 0.40 | 0.70 | 0.81 |
| 56 | 4.75 | Zn 58% | 1.32 | 0.39 | 0.88 | 0.86 |
| 57 | 4.77 | Zn 59% | 1.35 | 0.36 | 0.90 | 0.87 |
| 58 | 4.82 | Zn 63% | 1.24 | 0.81 | 0.77 | 0.94 |
| 59 | 5.56 | Zn 74% | 1.25 | 0.13 | 0.30 | 0.56 |
| 60 | 5.81 | Zn 78% | 1.16 | 0.64 | 0.11 | 0.64 |
| 61 | 6.18 | Zn 79% | 0.99 | 0.95 | 0.09 | 0.68 |
| 62 | 6.50 | Zn 79% | 1.06 | 1.00 | 0.27 | 0.78 |
| 63 | 6.51 | Zn 79% | 0.96 | 0.92 | 0.21 | 0.70 |
| 64 | 6.51 | Zn 79% | 1.00 | 0.95 | 0.21 | 0.72 |
| 65 | 6.52 | Zn 79% | 1.00 | 0.95 | 0.21 | 0.72 |
| 66 | 6.52 | Zn 79% | 1.00 | 0.95 | 0.21 | 0.72 |
| 67 | 11.23 | H 99% | −1.67 | −1.85 | 1.02 | −0.83 |
| 68 | 15.18 | H 99% | −0.82 | 0.24 | 0.10 | −0.16 |
| 69 | 34.42 | H 99% | 0.25 | 0.57 | 0.57 | 0.46 |
| 70 | 37.12 | H 98% | 0.20 | 0.51 | 0.25 | 0.32 |
| 71 | 48.47 | H 99% | 0.33 | −0.25 | 0.11 | 0.06 |
| 72 | 53.92 | H 99% | 0.29 | 0.04 | −0.08 | 0.08 |

Over the whole mesh, with the branches numbered by frequency at each wave vector:

| Branch | Range (THz) | Mean γ | Its standard deviation | Heat capacity at 300 K (k) | Mostly |
| --- | --- | --- | --- | --- | --- |
| 1 | 0.07i to 1.40 | 1.19 | 1.04 | 0.973 | I 80% |
| 2 | 0.16 to 1.43 | 1.39 | 0.96 | 0.998 | I 81% |
| 3 | 0.21 to 1.60 | 1.35 | 0.82 | 0.998 | I 80% |
| 4 | 0.24 to 1.60 | 1.41 | 0.77 | 0.998 | I 81% |
| 5 | 0.28 to 1.62 | 1.44 | 0.76 | 0.997 | I 81% |
| 6 | 0.37 to 1.63 | 1.53 | 0.82 | 0.997 | I 81% |
| 7 | 0.39 to 1.65 | 1.40 | 0.77 | 0.997 | I 81% |
| 8 | 0.41 to 1.66 | 1.21 | 0.69 | 0.997 | I 83% |
| 9 | 0.50 to 1.68 | 1.24 | 0.76 | 0.997 | I 84% |
| 10 | 0.53 to 1.69 | 1.32 | 0.75 | 0.997 | I 83% |
| 11 | 0.56 to 1.71 | 1.42 | 0.79 | 0.997 | I 83% |
| 12 | 0.61 to 1.73 | 1.48 | 0.81 | 0.997 | I 82% |
| 13 | 0.63 to 1.74 | 1.47 | 0.83 | 0.996 | I 81% |
| 14 | 0.71 to 1.75 | 1.44 | 0.79 | 0.996 | I 81% |
| 15 | 0.74 to 1.97 | 0.95 | 0.91 | 0.996 | I 74% |
| 16 | 0.74 to 2.03 | 0.99 | 0.85 | 0.995 | I 80% |
| 17 | 0.78 to 2.05 | 1.08 | 0.86 | 0.995 | I 82% |
| 18 | 0.79 to 2.05 | 1.13 | 0.87 | 0.995 | I 81% |
| 19 | 0.88 to 2.06 | 1.20 | 0.89 | 0.995 | I 81% |
| 20 | 0.96 to 2.06 | 1.30 | 0.87 | 0.995 | I 82% |
| 21 | 0.98 to 2.07 | 1.21 | 0.81 | 0.995 | I 79% |
| 22 | 1.28 to 2.07 | 0.84 | 0.55 | 0.994 | I 81% |
| 23 | 1.29 to 2.14 | 0.60 | 0.57 | 0.994 | I 75% |
| 24 | 1.31 to 2.15 | 0.69 | 0.61 | 0.993 | I 76% |
| 25 | 1.33 to 2.16 | 0.83 | 0.68 | 0.993 | I 76% |
| 26 | 1.35 to 2.17 | 0.90 | 0.71 | 0.993 | I 76% |
| 27 | 1.38 to 2.18 | 0.94 | 0.71 | 0.993 | I 75% |
| 28 | 1.39 to 2.19 | 1.02 | 0.68 | 0.993 | I 75% |
| 29 | 1.40 to 2.20 | 0.58 | 0.41 | 0.992 | I 63% |
| 30 | 1.41 to 2.29 | 0.55 | 0.26 | 0.991 | I 73% |
| 31 | 1.45 to 2.43 | 0.42 | 0.17 | 0.990 | I 82% |
| 32 | 1.45 to 2.44 | 0.47 | 0.15 | 0.990 | I 81% |
| 33 | 1.46 to 2.48 | 0.56 | 0.15 | 0.990 | I 82% |
| 34 | 1.48 to 2.50 | 0.60 | 0.14 | 0.989 | I 82% |
| 35 | 1.50 to 2.52 | 0.66 | 0.13 | 0.989 | I 80% |
| 36 | 1.82 to 2.53 | 0.73 | 0.14 | 0.989 | I 81% |
| 37 | 2.51 to 3.68 | 0.55 | 0.08 | 0.980 | Zn 57% |
| 38 | 3.37 to 3.84 | 0.65 | 0.13 | 0.973 | I 82% |
| 39 | 3.39 to 3.99 | 0.74 | 0.05 | 0.972 | I 97% |
| 40 | 3.43 to 3.99 | 0.77 | 0.06 | 0.972 | I 96% |
| 41 | 3.45 to 4.03 | 0.80 | 0.06 | 0.972 | I 97% |
| 42 | 3.46 to 4.03 | 0.83 | 0.06 | 0.972 | I 97% |
| 43 | 3.47 to 4.04 | 0.86 | 0.06 | 0.971 | I 97% |
| 44 | 3.70 to 4.22 | 0.37 | 0.31 | 0.967 | Zn 54% |
| 45 | 4.57 to 5.18 | 0.97 | 0.10 | 0.952 | Zn 61% |
| 46 | 4.57 to 5.18 | 0.97 | 0.11 | 0.952 | Zn 61% |
| 47 | 4.58 to 5.20 | 0.99 | 0.11 | 0.951 | Zn 61% |
| 48 | 4.59 to 5.20 | 0.99 | 0.10 | 0.951 | Zn 61% |
| 49 | 4.64 to 5.21 | 1.01 | 0.12 | 0.951 | Zn 60% |
| 50 | 4.65 to 5.21 | 1.01 | 0.12 | 0.950 | Zn 60% |
| 51 | 4.68 to 5.31 | 0.81 | 0.13 | 0.947 | Zn 63% |
| 52 | 4.68 to 5.37 | 0.73 | 0.14 | 0.945 | Zn 67% |
| 53 | 4.69 to 5.43 | 0.67 | 0.12 | 0.944 | Zn 69% |
| 54 | 4.70 to 5.43 | 0.66 | 0.09 | 0.943 | Zn 70% |
| 55 | 4.72 to 5.46 | 0.67 | 0.08 | 0.942 | Zn 71% |
| 56 | 4.76 to 5.47 | 0.66 | 0.07 | 0.942 | Zn 71% |
| 57 | 4.78 to 5.62 | 0.69 | 0.07 | 0.940 | Zn 72% |
| 58 | 4.83 to 5.69 | 0.68 | 0.08 | 0.939 | Zn 73% |
| 59 | 5.32 to 5.73 | 0.69 | 0.10 | 0.937 | Zn 74% |
| 60 | 5.33 to 5.81 | 0.73 | 0.10 | 0.935 | Zn 74% |
| 61 | 5.35 to 6.19 | 0.74 | 0.10 | 0.934 | Zn 74% |
| 62 | 5.35 to 6.40 | 0.75 | 0.09 | 0.933 | Zn 73% |
| 63 | 5.36 to 6.47 | 0.76 | 0.09 | 0.932 | Zn 73% |
| 64 | 5.36 to 6.50 | 0.76 | 0.09 | 0.932 | Zn 73% |
| 65 | 5.52 to 6.54 | 0.77 | 0.08 | 0.930 | Zn 76% |
| 66 | 5.64 to 6.55 | 0.73 | 0.07 | 0.930 | Zn 74% |
| 67 | 11.14 to 13.40 | −0.71 | 0.13 | 0.741 | H 99% |
| 68 | 13.44 to 16.31 | −0.28 | 0.08 | 0.633 | H 99% |
| 69 | 34.43 to 35.41 | 0.40 | 0.04 | 0.117 | H 99% |
| 70 | 35.36 to 37.08 | 0.30 | 0.01 | 0.108 | H 98% |
| 71 | 48.46 to 52.38 | 0.09 | 0.02 | 0.021 | H 99% |
| 72 | 52.22 to 53.90 | 0.10 | 0.01 | 0.015 | H 99% |

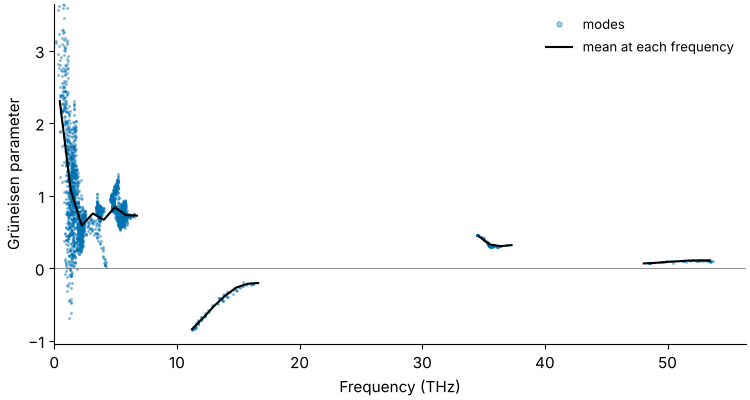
The volume Grüneisen parameters of 2,500 modes of S1 picked at random from the mesh, of which 17 lie outside the plot. A positive one softens as the crystal swells. Modes with a negative one hold 3.8% of the heat capacity at 300 K.

#### Expansion to first order

Warming at a fixed cell builds up a thermal pressure, positive in compression, whose slope with temperature is Σ c·γᵢ/V over the modes, where c is a mode's heat capacity. Letting the cell yield turns that into α = S·Σ c·γ/V. At 300 K, Cv = 2.7459 k per atom and V = 32.385 Å³ per atom, so Cv/V = 1.1706 MPa/K.

| Direction | γ, weighted by heat capacity | Thermal pressure's slope (MPa/K) | α (10⁻⁶/K) |
| --- | --- | --- | --- |
| xx | 0.875 | 1.024 | 10.99 |
| yy | 0.962 | 1.127 | 15.66 |
| zz | 0.831 | 0.973 | 37.24 |
| yz | 0.000 | 0.000 | −0.04 |
| xz | 0.000 | 0.000 | 0.01 |
| xy | 0.000 | 0.000 | 0.00 |

The first three add up to a volume coefficient of 63.9×10⁻⁶/K, and the shears are engineering strains. The tensor's principal values are 11.0, 15.7, 37.2×10⁻⁶/K. Zero-point motion alone swells the static cell by 0.47% in volume. The heat capacity at constant pressure adds T·V·α·C·α, which is 0.0458 k per atom at 300 K.

| T (K) | γ = αBV/Cv | α along a (10⁻⁶/K) | along b | along c | α volume | Volume over the static one (%) | Cp (J/(K mol of atoms)) |
| --- | --- | --- | --- | --- | --- | --- | --- |
| 30 | 1.213 | 1.86 | 5.30 | 24.70 | 31.92 | 0.512 | 8.122 |
| 40 | 1.110 | 3.35 | 7.21 | 27.57 | 38.18 | 0.547 | 10.622 |
| 50 | 1.047 | 4.69 | 8.79 | 29.47 | 43.01 | 0.587 | 12.693 |
| 75 | 0.965 | 7.30 | 11.65 | 32.29 | 51.30 | 0.706 | 16.456 |
| 100 | 0.927 | 8.87 | 13.30 | 33.81 | 56.03 | 0.841 | 18.725 |
| 125 | 0.907 | 9.75 | 14.23 | 34.77 | 58.80 | 0.985 | 20.125 |
| 150 | 0.894 | 10.25 | 14.77 | 35.44 | 60.51 | 1.134 | 21.041 |
| 200 | 0.878 | 10.72 | 15.30 | 36.31 | 62.38 | 1.442 | 22.137 |
| 250 | 0.869 | 10.91 | 15.53 | 36.83 | 63.33 | 1.756 | 22.774 |
| 300 | 0.863 | 10.99 | 15.66 | 37.19 | 63.89 | 2.075 | 23.212 |
| 350 | 0.858 | 11.04 | 15.73 | 37.44 | 64.28 | 2.395 | 23.551 |
| 400 | 0.854 | 11.08 | 15.79 | 37.63 | 64.56 | 2.717 | 23.835 |
| 450 | 0.850 | 11.10 | 15.82 | 37.78 | 64.77 | 3.041 | 24.083 |
| 500 | 0.847 | 11.13 | 15.85 | 37.90 | 64.94 | 3.365 | 24.306 |
| 600 | 0.841 | 11.16 | 15.89 | 38.07 | 65.19 | 4.016 | 24.692 |
| 700 | 0.837 | 11.19 | 15.92 | 38.19 | 65.36 | 4.668 | 25.020 |
| 800 | 0.833 | 11.22 | 15.94 | 38.27 | 65.48 | 5.323 | 25.304 |

Under 30 K the mesh is too coarse for the few modes that count. By 900 K the strain from warming has passed 1.7% in the mean or 3% in one direction, and a theory of first order gives no value.

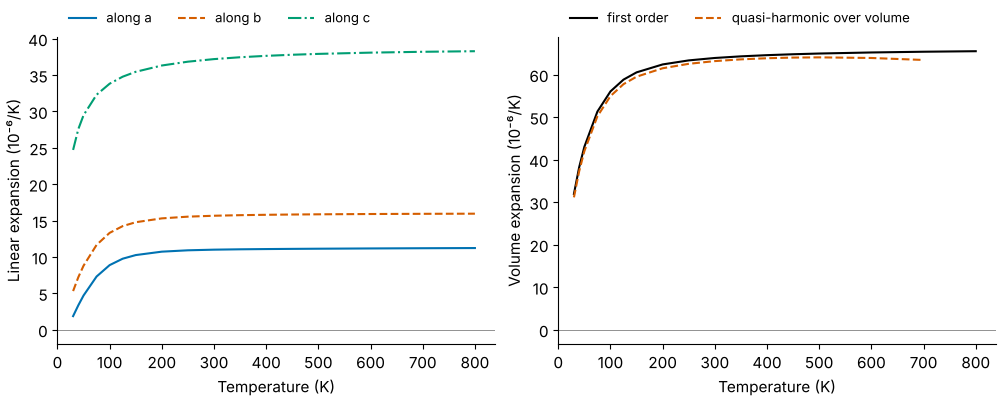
The coefficients of thermal expansion of S1, along the conventional cell's axes to first order (left) and of its volume (right). The first-order curves end before the strain from warming passes 1.7% in the mean or 3% in one direction. The quasi-harmonic curve ends where its least free energy leaves the volumes in the fit, or at 1,000 K.

#### The quasi-harmonic approximation over volume

At each of these volumes the cell's shape and the atoms were relaxed in the static potential, and the phonons were calculated again. Energies are in meV per atom, the static one being measured from the static minimum.

| Change (%) | Volume (Å³/atom) | Static energy | Static pressure (GPa) | Lowest mode (THz) | Mean (THz) | Phonons' free energy at 0 K | 300 K | 600 K | 900 K | In the fit |
| --- | --- | --- | --- | --- | --- | --- | --- | --- | --- | --- |
| −3.5 | 31.251 | 2.21 | 0.660 | 0.08 | 5.687 | 35.28 | −44.80 | −208.65 | −411.18 | yes |
| −2.0 | 31.737 | 0.68 | 0.350 | 0.07 | 5.644 | 35.01 | −45.85 | −210.65 | −414.15 | yes |
| −1.0 | 32.061 | 0.17 | 0.167 | 0.03 | 5.617 | 34.85 | −46.49 | −211.87 | −415.95 | yes |
| 0.0 | 32.385 | 0.00 | 0.000 | 0.06i | 5.593 | 34.69 | −47.16 | −213.18 | −417.89 | yes |
| 1.0 | 32.709 | 0.15 | −0.150 | 0.11i | 5.569 | 34.55 | −47.82 | −214.45 | −419.79 | yes |
| 2.0 | 33.033 | 0.60 | −0.284 | 0.13i | 5.548 | 34.42 | −48.45 | −215.67 | −421.61 | yes |
| 3.5 | 33.518 | 1.73 | −0.458 | 0.17i | 5.519 | 34.24 | −49.30 | −217.30 | −424.02 | yes |
| 5.0 | 34.004 | 3.34 | −0.600 | 0.19i | 5.494 | 34.08 | −50.05 | −218.72 | −426.11 | yes |
| 7.0 | 34.652 | 6.08 | −0.746 | 0.22i | 5.466 | 33.91 | −50.98 | −220.50 | −428.72 | no |
| 9.5 | 35.462 | 10.17 | −0.863 | 0.25i | 5.440 | 33.75 | −51.87 | −222.15 | −431.09 | no |

Modes that are imaginary or under 0.1 THz are left out of the sums, and take their entropy with them. So the fit uses the longest run of volumes round the static one in which a real lowest mode keeps a third of its frequency, the share that is left out changes by under 0.05%, the cell relaxed, and the results lie on smooth curves.

The static energy is fitted by a third-order Birch–Murnaghan curve, which gives the calculated pressures within 0.01 GPa, and the phonons' free energy by a parabola, which misses it at 300 K by at most 0.041 meV per atom. Their sum F is least at the equilibrium volume. There B = V·∂²F/∂V², α = (∂s/∂V)/B with s the entropy, and Cp = Cv + T·V·B·α².

| T (K) | Volume (Å³/atom) | B (GPa) | α volume (10⁻⁶/K) | The same to first order | Cp (J/(K mol of atoms)) |
| --- | --- | --- | --- | --- | --- |
| 0 | 32.5342 | 15.6 | 0.0 | 0.0 | 0.000 |
| 50 | 32.5728 | 15.4 | 42.0 | 43.0 | 12.730 |
| 75 | 32.6106 | 15.3 | 50.2 | 51.3 | 16.490 |
| 100 | 32.6540 | 15.1 | 54.9 | 56.0 | 18.753 |
| 125 | 32.7001 | 15.0 | 57.7 | 58.8 | 20.145 |
| 150 | 32.7476 | 14.9 | 59.5 | 60.5 | 21.052 |
| 200 | 32.8474 | 14.6 | 61.5 | 62.4 | 22.133 |
| 250 | 32.9492 | 14.4 | 62.5 | 63.3 | 22.757 |
| 300 | 33.0531 | 14.1 | 63.2 | 63.9 | 23.180 |
| 350 | 33.1577 | 13.9 | 63.6 | 64.3 | 23.505 |
| 400 | 33.2637 | 13.7 | 63.8 | 64.6 | 23.773 |
| 450 | 33.3704 | 13.5 | 64.0 | 64.8 | 24.003 |
| 500 | 33.4770 | 13.3 | 64.0 | 64.9 | 24.206 |
| 600 | 33.6924 | 12.9 | 63.9 | 65.2 | 24.545 |
| 700 | 33.9072 | 12.5 | 63.4 | 65.4 | 24.814 |

By 800 K the least free energy has left the volumes in the fit, and no value is given.

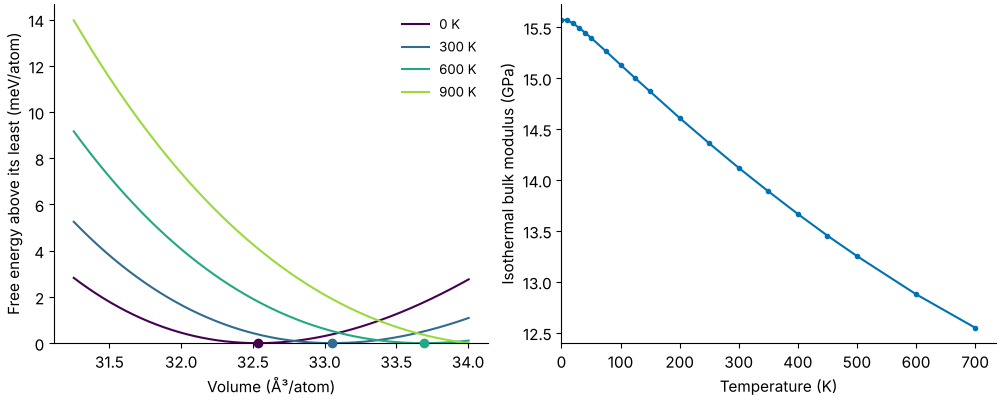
The fitted quasi-harmonic free energy of S1 against volume, each curve measured from its own lowest value, with a dot on each minimum that lies inside the range (left). The bulk modulus is the curvature at the minimum (right).

#### Error bars

The first-order calculation was repeated with a supercell of 288 atoms, a mesh of 14×14×2 and strains of ±1.0%. Its lowest mode is 0.30i THz. At 300 K the two runs give the following.

| Run | α along a (10⁻⁶/K) | along b | along c | α volume | γ = αBV/Cv | Static B (GPa) | Cp (J/(K mol of atoms)) | Entropy (J/(K mol of atoms)) |
| --- | --- | --- | --- | --- | --- | --- | --- | --- |
| Main | 10.99 | 15.66 | 37.19 | 63.89 | 0.86 | 15.81 | 23.21 | 44.42 |
| Repeated | 10.82 | 15.78 | 37.94 | 64.60 | 0.87 | 15.82 | 23.19 | 44.34 |

The fit over volume was repeated without an outer volume.

| Fit | B (GPa) | α volume (10⁻⁶/K) |
| --- | --- | --- |
| All volumes | 14.12 | 63.16 |
| Without the smallest | 14.38 | 62.00 |
| Without the largest | 13.78 | 67.15 |

The potential was tested against r²SCAN+rVV10 in a cell of 24 atoms of S1, at rest and with every atom moved at random by about 0.06 Å along each axis, one way and then the opposite way. The part of the forces that changes sign is harmonic, and the part that keeps its sign is anharmonic.

| Part | DFT's rms force (eV/Å) | The potential's over DFT's, by least squares | Rms miss |
| --- | --- | --- | --- |
| Harmonic | 0.3135 | 1.05 | 6% |
| Anharmonic | 0.0658 | 1.03 | 6% |

Scaling each set of constants to match DFT gives a further row. The expansion goes as the cubic constants over the square of the harmonic ones, γ as their plain ratio, B as the harmonic ones, and the entropy as −1.5R times their logarithm.

| Value | Source | Arithmetic | Change |
| --- | --- | --- | --- |
| Volume expansion, first order (10⁻⁶/K) | supercell, mesh and strain | 64.60 − 63.89 | 0.71 |
| Volume expansion, first order (10⁻⁶/K) | the two theories | 63.16 − 63.89 | −0.73 |
| Volume expansion, first order (10⁻⁶/K) | the overall force ratio to DFT | 63.89 × (1.05²/1.03 − 1) | 4.50 |
| Volume expansion, quasi-harmonic over volume (10⁻⁶/K) | the two theories | 63.89 − 63.16 | 0.73 |
| Volume expansion, quasi-harmonic over volume (10⁻⁶/K) | the fit's range | 67.15 − 63.16 | 3.99 |
| Volume expansion, quasi-harmonic over volume (10⁻⁶/K) | the overall force ratio to DFT | 63.16 × (1.05²/1.03 − 1) | 4.45 |
| Grüneisen parameter, αBV/Cv | supercell, mesh and strain | 0.87 − 0.86 | 0.01 |
| Grüneisen parameter, αBV/Cv | the two theories | −0.73 × 0.0135, which is BV/Cv in 10⁶ K | −0.01 |
| Grüneisen parameter, αBV/Cv | the overall force ratio to DFT | 0.86 × (1.05/1.03 − 1) | 0.02 |
| Cp (J/(K mol of atoms)) | supercell, mesh and strain | 23.19 − 23.21 | −0.02 |
| Cp (J/(K mol of atoms)) | the expansion's bar | 2 × 4.61/63.89 × 0.38, which is Cp − Cv | 0.05 |
| Vibrational entropy (J/(K mol of atoms)) | supercell, mesh and strain | 44.34 − 44.42 | −0.08 |
| Vibrational entropy (J/(K mol of atoms)) | the overall force ratio to DFT | 1.5R × ln 1.05 | 0.61 |
| Static bulk modulus (GPa) | supercell, mesh and strain | 15.82 − 15.81 | 0.01 |
| Static bulk modulus (GPa) | the overall force ratio to DFT | 15.81 × (1/1.05 − 1) | −0.75 |
| Bulk modulus, quasi-harmonic over volume (GPa) | the fit's range | 13.78 − 14.12 | −0.34 |
| Bulk modulus, quasi-harmonic over volume (GPa) | the overall force ratio to DFT | 14.12 × (1/1.05 − 1) | −0.67 |

A value's bar is the root of the sum of the squares of its changes, and at least one in the last place that is printed.

### The polymorph's values

| At 300 K | Value | Error bar | The bar covers |
| --- | --- | --- | --- |
| Volume expansion, first order (10⁻⁶/K) | 63.9 | ±4.6 | supercell, mesh and strain; the two theories; the overall force ratio to DFT |
| Volume expansion, quasi-harmonic over volume (10⁻⁶/K) | 63.2 | ±6.0 | the two theories; the fit's range; the overall force ratio to DFT |
| Grüneisen parameter, αBV/Cv | 0.86 | ±0.02 | supercell, mesh and strain; the two theories; the overall force ratio to DFT |
| Cp (J/(K mol of atoms)) | 23.21 | ±0.05 | supercell, mesh and strain; the expansion's bar |
| Vibrational entropy (J/(K mol of atoms)) | 44.42 | ±0.62 | supercell, mesh and strain; the overall force ratio to DFT |
| Static bulk modulus (GPa) | 15.8 | ±0.8 | supercell, mesh and strain; the overall force ratio to DFT |
| Bulk modulus, quasi-harmonic over volume (GPa) | 14.1 | ±0.8 | the fit's range; the overall force ratio to DFT |
| Cp (J/(g K)) | 0.242 | ±0.001 | supercell, mesh and strain; the expansion's bar |
| Debye temperature of the hot limit, from the mean square frequency (K) | 695 | not calculated | nothing |

The linear expansion of S1 at 300 K, to first order and in 10⁻⁶/K, is:

| Run | Along a | Along b | Along c | Least principal value | Middle | Greatest |
| --- | --- | --- | --- | --- | --- | --- |
| Main | 11.0 | 15.7 | 37.2 | 11.0 | 15.7 | 37.2 |
| Repeated with other settings | 10.8 | 15.8 | 37.9 | 10.8 | 15.8 | 38.0 |

As a test, six supercells were drawn from the harmonic phonons' own distribution of displacements, with zero-point motion. This is the rms force that the harmonic constants miss in them, as a share of the whole, at the first of 100, 300 and 600 K where it passes 40%. A large share need not shift an element's mean frequency much.

| T (K) | All atoms of S1 | H | Zn | I |
| --- | --- | --- | --- | --- |
| 600 | 43% | 50% | 46% | 38% |

No bar covers anharmonicity beyond the quasi-harmonic level or the functional's error. The test against DFT enters only as overall ratios of the forces in a fixed cell, and strains nothing, so the potential's error can be far over these bars, most of all in the bulk modulus. With the force constants interpolated between the supercell's own wave vectors, S1 has imaginary modes down to 0.16i THz, which are left out of any sum that meets them. At q = (1/5, 0, 1/5) in the conventional cell's reciprocal axes, interpolation gives 0.15i THz, and a supercell that holds that wave vector gives 0.43 THz. So that mode is an artefact of the interpolation. In S1 43% of the rms force at 600 K isn't harmonic, so its values at that temperature and above are rough. No separate long-range electric term is added to the phonons, so the splitting of longitudinal from transverse optical modes is missing at Γ and rough near it. Values above room temperature assume that the phase survives.

The route over volume fits a parabola to the phonons' free energy and entropy. On the same volumes, other polynomials give:

| T (K) | Fit | Volume expansion (10⁻⁶/K) | Bulk modulus (GPa) |
| --- | --- | --- | --- |
| 600 | Parabola, as above | 63.9 | 12.9 |
| 600 | Cubic | 47.7 | 16.4 |
| 600 | Quartic | 44.2 | 17.7 |

So these quasi-harmonic values hang on the fit's order, which no bar covers. The higher orders also follow the noise more, so they don't replace the parabola's.

## Inelastic neutron scattering of polymorph S1

The phonons here are calculated in the learned interatomic potential that was used for the structure search.

A neutron that creates a phonon loses that phonon's energy, so the scattering at each momentum transfer Q maps the spectrum. For one mode of angular frequency ω and eigenvector e, the strength is |Σ b·exp(−Q·U·Q/2)·(Q·e)/√m|²·(n + 1)·ħ/(2ω). Σ runs over the primitive cell's N atoms, b is the natural element's coherent scattering length in pymatgen's table, U the atom's mean square displacement, m its mass and n the mode's occupation. The dynamical matrix is taken at Q with the atoms' positions in its phases, so e already holds the phase factor through which the atoms interfere. S(Q, E) is the sum of the strengths in an energy bin, averaged over the directions of Q, and divided by N and by the bin's width. Modes under 0.1 THz are left out.

### Polymorph S1

The phonons are the learned potential's, from a supercell of 480 atoms. In each of 40 shells of Q, 0.25 1/Å thick, 100 vectors were drawn at random. The table gives S(Q, E) in thousandths of fm² per meV and atom, averaged over ranges of Q in 1/Å. Empty rows are skipped. Below the optical modes the scattering comes from few of the vectors, and is the least sure. Warming fills the low modes, but its thermal factor also weakens every one-phonon line, so the warm spectrum can lie under the cold one at high energies.

| Energy (meV) | 20 K, Q 0 to 2 | 20 K, Q 2 to 4 | 20 K, Q 4 to 6 | 20 K, Q 6 to 8 | 20 K, Q 8 to 10 | 300 K, Q 2 to 10 |
| --- | --- | --- | --- | --- | --- | --- |
| 0.0 to 2.6 | 2.3 | 28.0 | 111.0 | 178.1 | 149.6 | 427.4 |
| 2.6 to 5.2 | 9.3 | 80.3 | 180.8 | 344.8 | 464.8 | 572.1 |
| 5.2 to 7.8 | 6.6 | 77.7 | 194.6 | 338.4 | 504.1 | 418.3 |
| 7.8 to 10.4 | 2.0 | 34.5 | 84.2 | 155.4 | 219.4 | 144.3 |
| 10.4 to 13.0 | 0.3 | 2.8 | 5.1 | 11.4 | 13.5 | 8.9 |
| 13.0 to 15.6 | 1.2 | 10.3 | 24.3 | 41.9 | 69.9 | 29.4 |
| 15.6 to 18.2 | 0.7 | 4.9 | 9.6 | 19.4 | 26.3 | 12.1 |
| 18.2 to 20.8 | 3.0 | 10.9 | 28.5 | 54.5 | 81.7 | 27.7 |
| 20.8 to 23.4 | 4.3 | 20.2 | 56.6 | 99.7 | 151.4 | 49.2 |
| 23.4 to 26.1 | 1.6 | 7.9 | 17.4 | 37.5 | 55.9 | 16.6 |
| 26.1 to 28.7 | 0.1 | 0.4 | 1.0 | 1.9 | 3.8 | 0.8 |
| 44.3 to 46.9 | 0.6 | 5.6 | 8.5 | 10.1 | 6.1 | 3.9 |
| 46.9 to 49.5 | 0.8 | 7.3 | 12.3 | 11.3 | 8.0 | 5.0 |
| 49.5 to 52.1 | 0.9 | 4.1 | 7.3 | 7.1 | 6.1 | 3.0 |
| 52.1 to 54.7 | 0.7 | 4.2 | 6.2 | 6.3 | 4.9 | 2.7 |
| 54.7 to 57.3 | 0.8 | 2.6 | 5.4 | 5.3 | 3.7 | 2.0 |
| 57.3 to 59.9 | 0.9 | 3.8 | 5.0 | 5.9 | 5.1 | 2.3 |
| 59.9 to 62.5 | 0.7 | 3.5 | 6.6 | 6.1 | 4.5 | 2.4 |
| 62.5 to 65.1 | 0.8 | 3.5 | 9.0 | 7.0 | 4.9 | 2.9 |
| 65.1 to 67.7 | 0.8 | 3.8 | 5.9 | 5.6 | 3.3 | 2.2 |
| 140.7 to 143.3 | 0.2 | 2.2 | 3.3 | 4.8 | 4.8 | 1.8 |
| 143.3 to 145.9 | 0.6 | 4.4 | 8.2 | 10.2 | 8.2 | 3.8 |
| 145.9 to 148.5 | 1.1 | 7.4 | 15.6 | 19.0 | 18.2 | 7.0 |
| 148.5 to 151.1 | 0.2 | 1.5 | 2.6 | 3.1 | 3.7 | 1.2 |
| 151.1 to 153.7 | 0.1 | 0.7 | 1.3 | 1.5 | 1.2 | 0.6 |
| 198.0 to 200.6 | 0.0 | 0.2 | 0.2 | 0.4 | 0.4 | 0.1 |
| 200.6 to 203.2 | 0.1 | 1.6 | 2.7 | 3.7 | 3.7 | 1.4 |
| 203.2 to 205.8 | 0.1 | 0.8 | 1.7 | 1.9 | 1.8 | 0.7 |
| 205.8 to 208.4 | 0.1 | 0.7 | 1.6 | 1.9 | 1.5 | 0.7 |
| 208.4 to 211.0 | 0.1 | 0.7 | 1.4 | 2.2 | 1.8 | 0.7 |
| 211.0 to 213.6 | 0.2 | 0.6 | 1.6 | 2.0 | 1.8 | 0.7 |
| 213.6 to 216.2 | 0.2 | 1.2 | 2.3 | 3.0 | 3.8 | 1.2 |
| 216.2 to 218.8 | 0.3 | 1.5 | 3.9 | 4.3 | 4.8 | 1.8 |
| 218.8 to 221.4 | 0.9 | 2.8 | 6.1 | 8.3 | 8.2 | 3.1 |
| 221.4 to 224.0 | 0.1 | 0.6 | 1.2 | 2.3 | 1.8 | 0.7 |

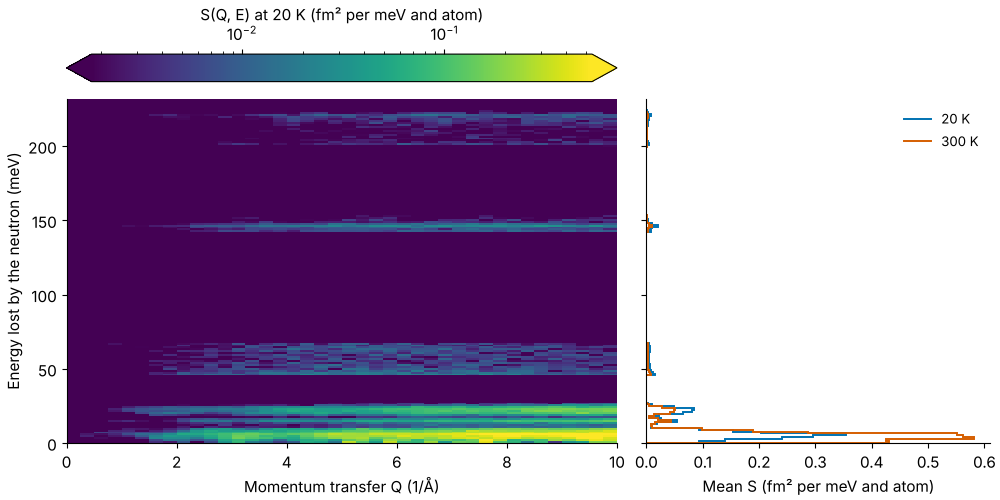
The coherent one-phonon scattering by a powder of S1 at 20 K (left, on a logarithmic scale), and its mean over Q from 2 to 10 1/Å at two temperatures (right). The speckle comes from sampling 100 vectors in each shell of Q.

These are the peaks of the mean spectrum at 20 K. A peak is a bin, 1.30 meV wide, that stands over three combined standard errors above the dip between it and any higher one. The search starts after the first bin that lies wholly above 0.1 THz, and at most the ten highest are listed.

| Energy (meV) | THz | S (fm² per meV and atom) | Standard error of S over ten batches of directions |
| --- | --- | --- | --- |
| 5.9 | 1.42 | 0.3534 | ±0.0062 |
| 15.0 | 3.62 | 0.0548 | ±0.0014 |
| 22.8 | 5.51 | 0.0838 | ±0.0013 |
| 46.2 | 11.18 | 0.0151 | ±0.0007 |
| 63.2 | 15.28 | 0.0065 | ±0.0006 |
| 146.5 | 35.43 | 0.0207 | ±0.0008 |
| 201.2 | 48.66 | 0.0038 | ±0.0003 |
| 220.8 | 53.38 | 0.0074 | ±0.0006 |

### Limits

As a test, six supercells were drawn from the harmonic phonons' own distribution of displacements, with zero-point motion. This is the rms force that the harmonic constants miss in them, as a share of the whole, at the first of 100, 300 and 600 K where it passes 40%. A large share need not shift an element's mean frequency much.

| T (K) | All atoms of S1 | H | Zn | I |
| --- | --- | --- | --- | --- |
| 600 | 43% | 50% | 46% | 38% |

The bars cover the sampling alone. Incoherent scattering, absorption, scattering by several phonons and the modes' widths are left out, as is which Q and E an instrument can reach. With the force constants interpolated between the supercell's own wave vectors, S1 has imaginary modes down to 0.16i THz, which are left out of any sum that meets them. At q = (1/5, 0, 1/5) in the conventional cell's reciprocal axes, interpolation gives 0.15i THz, and a supercell that holds that wave vector gives 0.43 THz. So that mode is an artefact of the interpolation. In S1 43% of the rms force at 600 K isn't harmonic, so its values at that temperature and above are rough. No separate long-range electric term is added to the phonons, so the splitting of longitudinal from transverse optical modes is missing at Γ and rough near it. Ordinary hydrogen scatters mostly incoherently, so a measured spectrum would follow its own motion instead.

## Powder patterns and thermal motion of polymorph S1

DFT here is VASP in r²SCAN+rVV10.

The phonons here are calculated in the learned interatomic potential that was used for the structure search.

A powder pattern is how a laboratory would recognise the phase. The lines' places follow from the cell by Bragg's law, λ = 2d sin θ, and their strengths from the structure factor F = Σ f·exp(−2π² g·U·g)·exp(2πi g·r), summed over the atoms. Here g is the reciprocal vector of length 1/d, r an atom's place, U its tensor of mean square displacements, and f its scattering strength. For X-rays f starts at the atomic number and falls with sin θ/λ, and for neutrons it's a fixed length, which doesn't grow with the atomic number. Both come from standard tables for neutral, natural atoms. The wavelength is set to λ = 1.5406 Å (copper Kα₁) throughout.

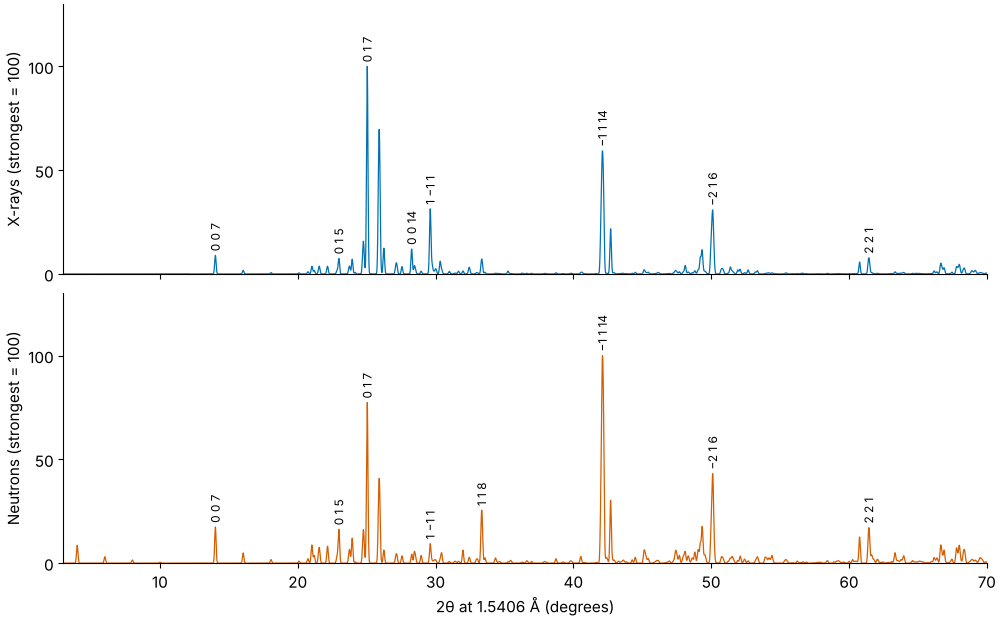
The calculated powder pattern of S1, for X-rays (top) and neutrons (bottom). Lines are given a full width of 0.12°, and some strong peaks are labelled, in the conventional cell of S1, by the reflection that adds the most at their top.

### Polymorph S1

DFT's static cell, in P1, has a = 4.216, b = 4.278 and c = 43.680 Å, with α = 90.0°, β = 87.4° and γ = 89.9°. The thermal strain comes from the learned potential's phonons in twelve strained cells. To first order it is the elastic compliance times Σ E·γ/V, where E is a mode's energy with its zero-point part, γ its Grüneisen tensor and V the volume. At 300 K that gives 0.36%, 0.49% and 1.21% along a, b and c. The cell then has a = 4.232, b = 4.299 and c = 44.210 Å, with α = 90.0°, β = 87.4° and γ = 89.9°, which is 2.1% larger in volume. The fractional coordinates are left as DFT's.

#### Thermal motion

An atom of mass m has U = Σ E·e·e*/(m·ω²), averaged over the mesh's wave vectors and summed over the branches, where E is a mode's energy with its zero-point part and e the atom's part of its eigenvector. These come from the learned potential's harmonic phonons, on a mesh of 20×20×2. A finite mesh misses a little of the longest waves' motion. At 300 K the distinct sites have the following, in Å², with B = 8π²U for the mean.

| Element and Wyckoff letter | x | y | z | Least U | Middle | Greatest | Mean U | B |
| --- | --- | --- | --- | --- | --- | --- | --- | --- |
| H a | 0.9245 | 0.5939 | 0.9557 | 0.0233 | 0.0347 | 0.0750 | 0.0443 | 3.50 |
| H a | 0.9351 | 0.0944 | 0.9221 | 0.0233 | 0.0348 | 0.0750 | 0.0444 | 3.50 |
| Zn a | 0.7350 | 0.1153 | 0.3689 | 0.0209 | 0.0272 | 0.0274 | 0.0252 | 1.99 |
| Zn a | 0.3715 | 0.5965 | 0.0928 | 0.0202 | 0.0279 | 0.0284 | 0.0255 | 2.01 |
| Zn a | 0.3271 | 0.6140 | 0.2315 | 0.0210 | 0.0271 | 0.0276 | 0.0252 | 1.99 |
| Zn a | 0.9237 | 0.2144 | 0.9582 | 0.0171 | 0.0210 | 0.0257 | 0.0213 | 1.68 |
| Zn a | 0.9313 | 0.7148 | 0.9196 | 0.0171 | 0.0210 | 0.0257 | 0.0213 | 1.68 |
| Zn a | 0.1050 | 0.6215 | 0.6470 | 0.0203 | 0.0272 | 0.0274 | 0.0250 | 1.97 |
| Zn a | 0.5028 | 0.1141 | 0.7845 | 0.0203 | 0.0268 | 0.0268 | 0.0246 | 1.94 |
| Zn a | 0.6610 | 0.1168 | 0.5081 | 0.0202 | 0.0283 | 0.0284 | 0.0256 | 2.02 |
| I a | 0.8420 | 0.6093 | 0.1954 | 0.0185 | 0.0227 | 0.0360 | 0.0257 | 2.03 |
| I a | 0.6837 | 0.6169 | 0.4726 | 0.0235 | 0.0254 | 0.0292 | 0.0260 | 2.06 |
| I a | 0.3037 | 0.1130 | 0.2669 | 0.0223 | 0.0244 | 0.0290 | 0.0252 | 1.99 |
| I a | 0.4078 | 0.0601 | 0.9905 | 0.0157 | 0.0220 | 0.0301 | 0.0226 | 1.78 |
| I a | 0.8882 | 0.5907 | 0.0567 | 0.0175 | 0.0234 | 0.0343 | 0.0250 | 1.98 |
| I a | 0.7553 | 0.6154 | 0.3335 | 0.0224 | 0.0242 | 0.0290 | 0.0252 | 1.99 |
| I a | 0.2186 | 0.1143 | 0.4051 | 0.0185 | 0.0228 | 0.0358 | 0.0257 | 2.03 |
| I a | 0.3581 | 0.0964 | 0.1283 | 0.0231 | 0.0254 | 0.0294 | 0.0259 | 2.05 |
| I a | 0.5285 | 0.6131 | 0.7490 | 0.0221 | 0.0237 | 0.0286 | 0.0248 | 1.96 |
| I a | 0.9870 | 0.1024 | 0.8206 | 0.0176 | 0.0223 | 0.0341 | 0.0247 | 1.95 |
| I a | 0.1459 | 0.1163 | 0.5442 | 0.0175 | 0.0238 | 0.0347 | 0.0253 | 2.00 |
| I a | 0.6212 | 0.6189 | 0.6110 | 0.0176 | 0.0230 | 0.0346 | 0.0251 | 1.98 |
| I a | 0.4491 | 0.5634 | 0.8872 | 0.0157 | 0.0219 | 0.0300 | 0.0226 | 1.78 |
| I a | 0.0849 | 0.1205 | 0.6825 | 0.0226 | 0.0241 | 0.0286 | 0.0251 | 1.98 |

| T (K) | Mean U of H | Mean U of Zn | Mean U of I |
| --- | --- | --- | --- |
| 0 | 0.0225 | 0.0028 | 0.0023 |
| 100 | 0.0275 | 0.0086 | 0.0086 |
| 200 | 0.0352 | 0.0163 | 0.0167 |
| 300 | 0.0443 | 0.0242 | 0.0249 |
| 400 | 0.0542 | 0.0321 | 0.0332 |
| 600 | 0.0752 | 0.0481 | 0.0497 |
| 900 | 0.1081 | 0.0721 | 0.0745 |

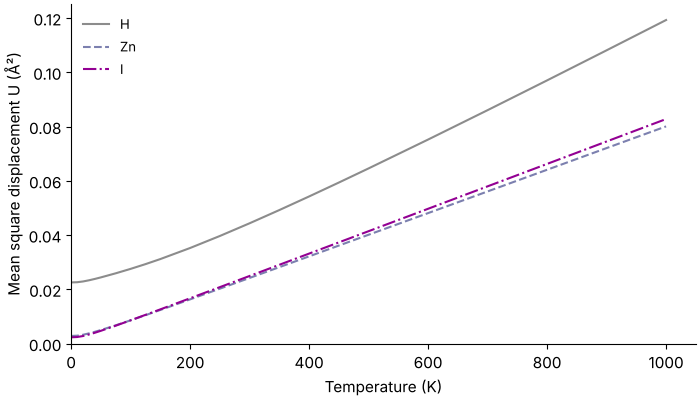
The harmonic mean square displacement along one direction in S1, averaged over directions and over each element's atoms. What remains at 0 K is zero-point motion.

#### The strongest X-ray line, worked through

For 0 1 7, d = 3.5537 Å, so 2θ = 25.04° and sin θ/λ = 0.1407 per Å. Each element's sum is over its atoms in the calculated cell of 24, and holds their phases and thermal factors.

| Element | f (electrons) | Sum, real part | Imaginary part |
| --- | --- | --- | --- |
| H | 0.74 | −1.118 | 0.645 |
| Zn | 26.46 | 0.584 | 0.680 |
| I | 46.35 | 11.104 | −5.505 |

Adding f times each sum gives |F| = 579.8 electrons. The line's strength is |F|² times the number of equivalent reflections, 2, times the Lorentz and polarisation factor (1 + cos²2θ)/(sin²θ·cos θ) = 39.7. Neutrons have the same form without the factor 1 + cos²2θ.

#### Lines

From 2θ = 3.1° to 70°, 325 distinct reflections reach 1% of the strongest for X-rays or for neutrons. These are the 150 strongest. Reflections that overlap are listed apart.

| h k l | d (Å) | 2θ (°) | Equivalents | X-ray F (electrons) | X-ray strength (strongest = 100) | Neutron F (fm) | Neutron strength (strongest = 100) |
| --- | --- | --- | --- | --- | --- | --- | --- |
| 0 0 2 | 22.0826 | 4.00 | 2 | 0.4 | 0.0 | 5.4 | 21.4 |
| 0 0 3 | 14.7218 | 6.00 | 2 | 2.2 | 0.0 | 4.9 | 7.7 |
| 0 0 4 | 11.0413 | 8.00 | 2 | 1.3 | 0.0 | 4.6 | 3.8 |
| 0 0 7 | 6.3093 | 14.03 | 2 | 132.5 | 17.3 | 26.8 | 43.4 |
| 0 0 8 | 5.5207 | 16.04 | 2 | 66.9 | 3.3 | 16.2 | 12.2 |
| 0 0 9 | 4.9073 | 18.06 | 2 | 46.7 | 1.3 | 10.8 | 4.3 |
| 0 1 1 | 4.2792 | 20.74 | 2 | 45.9 | 0.9 | 9.9 | 2.7 |
| 1 0 0 | 4.2272 | 21.00 | 2 | 44.4 | 0.8 | 12.0 | 3.9 |
| 0 1 2 | 4.2204 | 21.03 | 2 | 85.6 | 3.1 | 16.8 | 7.7 |
| 0 1 −2 | 4.2195 | 21.04 | 2 | 82.3 | 2.9 | 17.9 | 8.7 |
| 1 0 −1 | 4.1901 | 21.19 | 2 | 64.7 | 1.8 | 14.1 | 5.3 |
| 1 0 2 | 4.1868 | 21.20 | 2 | 58.6 | 1.4 | 12.3 | 4.0 |
| 0 1 3 | 4.1274 | 21.51 | 2 | 49.6 | 1.0 | 11.7 | 3.6 |
| 0 1 −3 | 4.1262 | 21.52 | 2 | 57.9 | 1.4 | 11.5 | 3.5 |
| 1 0 −2 | 4.1177 | 21.56 | 2 | 96.6 | 3.8 | 18.6 | 8.9 |
| 1 0 3 | 4.1125 | 21.59 | 2 | 73.0 | 2.2 | 15.6 | 6.3 |
| 0 1 4 | 4.0070 | 22.17 | 2 | 77.2 | 2.3 | 17.8 | 7.8 |
| 0 1 −4 | 4.0055 | 22.18 | 2 | 89.2 | 3.1 | 18.8 | 8.7 |
| 1 0 −4 | 3.8897 | 22.84 | 2 | 82.1 | 2.4 | 16.1 | 6.0 |
| 1 0 5 | 3.8817 | 22.89 | 2 | 51.6 | 1.0 | 12.2 | 3.5 |
| 0 1 5 | 3.8665 | 22.98 | 2 | 148.2 | 7.8 | 29.8 | 20.4 |
| 0 1 −5 | 3.8648 | 22.99 | 2 | 135.0 | 6.5 | 29.2 | 19.6 |
| 1 0 −5 | 3.7479 | 23.72 | 2 | 113.3 | 4.3 | 20.3 | 8.9 |
| 1 0 6 | 3.7392 | 23.78 | 2 | 113.5 | 4.3 | 21.8 | 10.2 |
| 0 1 6 | 3.7133 | 23.95 | 2 | 130.5 | 5.6 | 25.5 | 13.8 |
| 0 1 −6 | 3.7115 | 23.96 | 2 | 158.3 | 8.2 | 27.7 | 16.3 |
| 1 0 −6 | 3.5965 | 24.74 | 2 | 258.6 | 20.4 | 36.0 | 25.8 |
| 1 0 7 | 3.5874 | 24.80 | 2 | 232.8 | 16.5 | 34.0 | 22.9 |
| 0 1 7 | 3.5537 | 25.04 | 2 | 579.8 | 100.0 | 71.7 | 100.0 |
| 0 1 −7 | 3.5519 | 25.05 | 2 | 564.7 | 94.8 | 69.6 | 94.2 |
| 1 0 −7 | 3.4409 | 25.87 | 2 | 537.2 | 80.1 | 56.5 | 58.3 |
| 1 0 8 | 3.4317 | 25.94 | 2 | 571.9 | 90.3 | 62.1 | 70.2 |
| 0 1 8 | 3.3929 | 26.24 | 2 | 191.1 | 9.8 | 19.3 | 6.7 |
| 0 1 −8 | 3.3911 | 26.26 | 2 | 215.0 | 12.4 | 20.8 | 7.7 |
| 1 0 −8 | 3.2856 | 27.12 | 2 | 166.4 | 7.0 | 20.6 | 7.1 |
| 1 0 9 | 3.2766 | 27.19 | 2 | 165.0 | 6.8 | 21.9 | 8.0 |
| 0 1 −9 | 3.2328 | 27.57 | 2 | 136.0 | 4.5 | 20.9 | 7.1 |
| 0 0 14 | 3.1547 | 28.27 | 2 | 317.5 | 23.2 | 26.5 | 10.8 |
| 1 0 −9 | 3.1337 | 28.46 | 2 | 171.9 | 6.7 | 28.2 | 12.1 |
| 1 0 10 | 3.1249 | 28.54 | 2 | 117.3 | 3.1 | 19.9 | 6.0 |
| 0 1 10 | 3.0815 | 28.95 | 2 | 105.1 | 2.4 | 21.7 | 7.0 |
| 1 1 0 | 3.0158 | 29.60 | 2 | 272.4 | 15.5 | 20.8 | 6.1 |
| 1 1 1 | 3.0154 | 29.60 | 2 | 277.3 | 16.0 | 20.6 | 6.0 |
| 1 −1 0 | 3.0127 | 29.63 | 2 | 259.2 | 14.0 | 20.0 | 5.6 |
| 1 −1 1 | 3.0122 | 29.63 | 2 | 294.2 | 18.0 | 22.0 | 6.8 |
| 1 0 11 | 2.9789 | 29.97 | 2 | 90.4 | 1.7 | 14.1 | 2.7 |
| 0 0 15 | 2.9444 | 30.33 | 2 | 239.5 | 11.4 | 17.0 | 3.9 |
| 0 1 11 | 2.9352 | 30.43 | 2 | 63.0 | 0.8 | 20.5 | 5.7 |
| 0 1 −11 | 2.9336 | 30.45 | 2 | 39.7 | 0.3 | 19.1 | 4.9 |
| 0 1 12 | 2.7966 | 31.98 | 2 | 43.6 | 0.3 | 21.0 | 5.4 |
| 0 1 −12 | 2.7951 | 31.99 | 2 | 118.7 | 2.5 | 29.2 | 10.4 |
| −1 1 6 | 2.7577 | 32.44 | 2 | 106.5 | 1.9 | 15.7 | 2.9 |
| 1 0 −12 | 2.7159 | 32.95 | 2 | 76.2 | 1.0 | 17.5 | 3.6 |
| 1 0 13 | 2.7083 | 33.05 | 2 | 75.9 | 0.9 | 19.4 | 4.3 |
| 1 1 −7 | 2.6871 | 33.32 | 2 | 165.2 | 4.4 | 41.5 | 19.5 |
| −1 1 7 | 2.6857 | 33.33 | 2 | 147.2 | 3.5 | 38.6 | 16.9 |
| 1 1 8 | 2.6836 | 33.36 | 2 | 167.6 | 4.5 | 42.3 | 20.2 |
| 1 −1 8 | 2.6805 | 33.40 | 2 | 163.4 | 4.3 | 42.0 | 19.9 |
| 0 1 13 | 2.6663 | 33.59 | 2 | 99.3 | 1.6 | 21.7 | 5.3 |
| 0 1 −16 | 2.3222 | 38.75 | 2 | 92.6 | 1.0 | 21.8 | 4.1 |
| 0 1 17 | 2.2241 | 40.53 | 2 | 92.6 | 0.9 | 25.3 | 5.1 |
| 0 1 −17 | 2.2230 | 40.55 | 2 | 37.2 | 0.1 | 19.0 | 2.9 |
| 0 2 0 | 2.1496 | 42.00 | 2 | 617.4 | 37.0 | 89.7 | 60.0 |
| 1 1 −14 | 2.1453 | 42.08 | 2 | 652.4 | 41.1 | 110.0 | 89.7 |
| −1 1 14 | 2.1450 | 42.09 | 2 | 648.5 | 40.6 | 108.8 | 87.9 |
| 1 1 15 | 2.1419 | 42.16 | 2 | 651.3 | 40.8 | 109.8 | 89.2 |
| 1 −1 15 | 2.1399 | 42.20 | 2 | 654.2 | 41.1 | 109.8 | 89.0 |
| 0 1 18 | 2.1315 | 42.37 | 2 | 47.0 | 0.2 | 19.5 | 2.8 |
| 2 0 1 | 2.1157 | 42.70 | 2 | 666.7 | 41.5 | 101.4 | 74.4 |
| 0 0 21 | 2.1031 | 42.97 | 2 | 98.5 | 0.9 | 21.0 | 3.2 |
| 0 1 −19 | 2.0443 | 44.27 | 2 | 84.8 | 0.6 | 20.3 | 2.8 |
| 0 2 7 | 2.0351 | 44.48 | 2 | 98.2 | 0.8 | 23.5 | 3.7 |
| 0 2 −7 | 2.0344 | 44.50 | 2 | 92.2 | 0.7 | 22.2 | 3.3 |
| 2 0 −6 | 2.0077 | 45.12 | 2 | 100.5 | 0.8 | 26.7 | 4.7 |
| 0 0 22 | 2.0075 | 45.13 | 2 | 181.7 | 2.7 | 36.5 | 8.8 |
| 2 0 8 | 2.0043 | 45.20 | 2 | 87.9 | 0.6 | 23.8 | 3.7 |
| 0 2 −8 | 2.0027 | 45.24 | 2 | 76.0 | 0.5 | 20.8 | 2.8 |
| 1 0 20 | 1.9945 | 45.44 | 2 | 139.6 | 1.6 | 28.3 | 5.2 |
| 1 2 0 | 1.9169 | 47.39 | 2 | 82.2 | 0.5 | 21.2 | 2.7 |
| 1 2 1 | 1.9168 | 47.39 | 2 | 95.5 | 0.7 | 23.7 | 3.4 |
| 1 −2 0 | 1.9153 | 47.43 | 2 | 99.4 | 0.7 | 25.5 | 3.9 |
| 1 2 −1 | 1.9134 | 47.48 | 2 | 116.0 | 1.0 | 28.4 | 4.8 |
| 1 −2 2 | 1.9114 | 47.53 | 2 | 108.0 | 0.9 | 26.2 | 4.1 |
| 1 2 3 | 1.9060 | 47.68 | 2 | 108.9 | 0.9 | 27.1 | 4.4 |
| −1 2 2 | 1.9049 | 47.71 | 2 | 120.9 | 1.1 | 28.4 | 4.8 |
| 0 1 21 | 1.8896 | 48.12 | 2 | 235.1 | 3.9 | 30.0 | 5.3 |
| 0 1 −21 | 1.8888 | 48.14 | 2 | 216.8 | 3.4 | 27.8 | 4.6 |
| 1 2 −4 | 1.8820 | 48.32 | 2 | 123.0 | 1.1 | 28.8 | 4.8 |
| 1 −2 5 | 1.8796 | 48.39 | 2 | 98.1 | 0.7 | 24.5 | 3.5 |
| 1 2 6 | 1.8646 | 48.80 | 2 | 123.1 | 1.0 | 30.1 | 5.2 |
| −1 2 5 | 1.8641 | 48.82 | 2 | 127.6 | 1.1 | 29.9 | 5.1 |
| 2 1 6 | 1.8558 | 49.05 | 2 | 160.4 | 1.8 | 35.5 | 7.2 |
| 2 −1 6 | 1.8541 | 49.10 | 2 | 149.2 | 1.5 | 34.9 | 6.9 |
| 1 0 −21 | 1.8500 | 49.21 | 2 | 462.2 | 14.5 | 62.6 | 22.2 |
| 1 0 22 | 1.8459 | 49.33 | 2 | 438.9 | 13.0 | 57.8 | 18.8 |
| 1 2 −6 | 1.8456 | 49.34 | 2 | 192.1 | 2.5 | 34.9 | 6.9 |
| 1 2 7 | 1.8449 | 49.36 | 2 | 208.9 | 2.9 | 36.8 | 7.6 |
| −1 2 6 | 1.8446 | 49.36 | 2 | 230.9 | 3.6 | 40.7 | 9.3 |
| 1 −2 7 | 1.8429 | 49.41 | 2 | 173.2 | 2.0 | 34.0 | 6.5 |
| 2 1 −5 | 1.8399 | 49.50 | 2 | 125.1 | 1.0 | 26.1 | 3.8 |
| −2 1 5 | 1.8387 | 49.54 | 2 | 96.3 | 0.6 | 23.2 | 3.0 |
| 2 1 7 | 1.8379 | 49.56 | 2 | 105.8 | 0.7 | 22.4 | 2.8 |
| 2 −1 7 | 1.8362 | 49.61 | 2 | 118.1 | 0.9 | 23.2 | 3.0 |
| 1 2 −7 | 1.8235 | 49.98 | 2 | 376.0 | 9.3 | 46.7 | 12.0 |
| 1 2 8 | 1.8227 | 50.00 | 2 | 376.6 | 9.3 | 47.7 | 12.6 |
| −1 2 7 | 1.8226 | 50.00 | 2 | 352.0 | 8.1 | 41.7 | 9.6 |
| 1 −2 8 | 1.8207 | 50.06 | 2 | 404.6 | 10.7 | 51.2 | 14.4 |
| 2 1 −6 | 1.8197 | 50.09 | 2 | 437.7 | 12.5 | 66.2 | 24.1 |
| 0 1 22 | 1.8194 | 50.10 | 2 | 370.2 | 8.9 | 55.1 | 16.7 |
| 0 1 −22 | 1.8186 | 50.12 | 2 | 384.7 | 9.6 | 57.5 | 18.1 |
| −2 1 6 | 1.8185 | 50.12 | 2 | 449.6 | 13.2 | 67.4 | 25.0 |
| 2 1 8 | 1.8174 | 50.16 | 2 | 400.1 | 10.4 | 58.9 | 19.0 |
| 2 −1 8 | 1.8157 | 50.20 | 2 | 387.8 | 9.7 | 56.0 | 17.2 |
| 2 −1 9 | 1.7930 | 50.89 | 2 | 182.5 | 2.1 | 23.1 | 2.9 |
| 0 2 14 | 1.7769 | 51.38 | 2 | 235.3 | 3.4 | 22.5 | 2.7 |
| 0 2 −14 | 1.7759 | 51.41 | 2 | 215.7 | 2.9 | 20.8 | 2.3 |
| 1 2 −9 | 1.7730 | 51.50 | 2 | 125.0 | 1.0 | 22.9 | 2.8 |
| 2 0 −13 | 1.7594 | 51.93 | 2 | 249.3 | 3.7 | 24.3 | 3.1 |
| 2 0 15 | 1.7549 | 52.07 | 2 | 221.8 | 2.9 | 22.4 | 2.6 |
| 0 1 23 | 1.7537 | 52.11 | 2 | 131.7 | 1.0 | 26.0 | 3.5 |
| 0 1 −23 | 1.7529 | 52.14 | 2 | 111.9 | 0.7 | 23.2 | 2.8 |
| −1 1 21 | 1.6994 | 53.91 | 2 | 38.2 | 0.1 | 24.6 | 3.0 |
| 1 1 −21 | 1.6993 | 53.91 | 2 | 44.1 | 0.1 | 25.0 | 3.1 |
| 1 1 22 | 1.6968 | 54.00 | 2 | 41.3 | 0.1 | 24.1 | 2.8 |
| 0 1 −24 | 1.6914 | 54.18 | 2 | 103.3 | 0.6 | 25.6 | 3.2 |
| 2 −1 13 | 1.6847 | 54.42 | 2 | 93.0 | 0.5 | 27.8 | 3.7 |
| 0 0 29 | 1.5229 | 60.77 | 2 | 512.6 | 11.0 | 87.9 | 31.3 |
| 2 2 1 | 1.5087 | 61.40 | 2 | 476.9 | 9.3 | 82.8 | 27.3 |
| 2 −2 1 | 1.5071 | 61.48 | 2 | 478.7 | 9.4 | 80.2 | 25.6 |
| 0 2 21 | 1.5037 | 61.63 | 2 | 105.1 | 0.5 | 26.9 | 2.9 |
| 0 2 22 | 1.4676 | 63.32 | 2 | 126.9 | 0.6 | 28.6 | 3.1 |
| 0 2 −22 | 1.4668 | 63.36 | 2 | 138.8 | 0.7 | 31.2 | 3.7 |
| 2 0 −21 | 1.4583 | 63.77 | 2 | 133.1 | 0.7 | 31.9 | 3.8 |
| 2 0 23 | 1.4542 | 63.97 | 2 | 148.1 | 0.8 | 35.3 | 4.7 |
| −2 1 20 | 1.4108 | 66.19 | 2 | 203.3 | 1.4 | 30.0 | 3.2 |
| −1 2 21 | 1.4022 | 66.64 | 2 | 341.7 | 4.0 | 49.3 | 8.6 |
| 1 2 −21 | 1.4022 | 66.65 | 2 | 327.2 | 3.7 | 47.7 | 8.1 |
| 1 2 22 | 1.4011 | 66.70 | 2 | 322.7 | 3.6 | 46.1 | 7.5 |
| 1 −2 22 | 1.3998 | 66.78 | 2 | 308.9 | 3.3 | 42.2 | 6.3 |
| 0 3 7 | 1.3976 | 66.89 | 2 | 295.7 | 3.0 | 46.9 | 7.7 |
| 0 3 −7 | 1.3973 | 66.91 | 2 | 270.6 | 2.5 | 42.1 | 6.2 |
| 0 3 −8 | 1.3869 | 67.48 | 2 | 174.7 | 1.0 | 28.4 | 2.8 |
| 3 0 −5 | 1.3818 | 67.76 | 2 | 168.7 | 0.9 | 29.0 | 2.9 |
| 2 1 −21 | 1.3812 | 67.80 | 2 | 283.1 | 2.7 | 46.2 | 7.4 |
| −2 1 21 | 1.3809 | 67.81 | 2 | 272.6 | 2.5 | 43.8 | 6.6 |
| 2 1 23 | 1.3780 | 67.97 | 2 | 313.5 | 3.2 | 52.7 | 9.6 |
| 2 −1 23 | 1.3771 | 68.02 | 2 | 328.4 | 3.6 | 55.0 | 10.4 |
| 3 0 −6 | 1.3726 | 68.28 | 2 | 291.8 | 2.8 | 41.9 | 6.0 |
| 3 0 9 | 1.3708 | 68.38 | 2 | 353.4 | 4.1 | 55.5 | 10.5 |
| 3 0 −8 | 1.3508 | 69.54 | 2 | 146.1 | 0.7 | 32.2 | 3.5 |

### Limits

As a test, six supercells were drawn from the harmonic phonons' own distribution of displacements, with zero-point motion. This is the rms force that the harmonic constants miss in them, as a share of the whole, at the first of 100, 300 and 600 K where it passes 40%. A large share need not shift an element's mean frequency much.

| T (K) | All atoms of S1 | H | Zn | I |
| --- | --- | --- | --- | --- |
| 600 | 43% | 50% | 46% | 38% |

Texture, absorption, anomalous scattering and diffuse scattering are left out. With the force constants interpolated between the supercell's own wave vectors, S1 has imaginary modes down to 0.16i THz, which are left out of any sum that meets them. At q = (1/5, 0, 1/5) in the conventional cell's reciprocal axes, interpolation gives 0.15i THz, and a supercell that holds that wave vector gives 0.43 THz. So that mode is an artefact of the interpolation. In S1 43% of the rms force at 600 K isn't harmonic, so its values at that temperature and above are rough. No separate long-range electric term is added to the phonons, so the splitting of longitudinal from transverse optical modes is missing at Γ and rough near it. Ordinary hydrogen gives neutrons a large incoherent background, and the deuteride's strengths would differ.

## Local structure and the atoms' vibrations of polymorph S1

The phonons here are calculated in the learned interatomic potential that was used for the structure search.

Total scattering and X-ray absorption fine structure see distances between atoms, blurred by vibration. Neighbours tend to move together, so the blur is less than their separate motions would give. For two atoms joined by the unit vector d, the mean square relative displacement is σ² = d·U₁·d + d·U₂·d − 2⟨(d·u₁)(d·u₂)⟩, where U is an atom's own mean square displacement and the last term is summed over all the phonons with their phases.

### Polymorph S1

The phonons are the learned potential's, from a supercell of 480 atoms and a mesh of 20×20×2 wave vectors. Distances are those of its static structure, with no thermal expansion.

#### Near contacts

Each row is a set of contacts that symmetry makes equal, in the first shell of its two elements. Two elements are listed if their shortest distance is within 1.25 times the larger of their nearest-neighbour distances. A shell ends at the widest gap in their distances that begins within 1.35 times the shortest. σ² is in Å². The last column is the share of the two atoms' separate motion at 300 K that their moving together removes.

| Pair | Length (Å) | In the primitive cell | σ² at 20 K | σ² at 100 K | σ² at 200 K | σ² at 300 K | σ² at 450 K | σ² at 600 K | Correlation |
| --- | --- | --- | --- | --- | --- | --- | --- | --- | --- |
| Zn–H | 1.634 | 1 | 0.0107 | 0.0107 | 0.0109 | 0.0111 | 0.0115 | 0.0122 | 73% |
| Zn–H | 1.634 | 1 | 0.0107 | 0.0107 | 0.0109 | 0.0111 | 0.0115 | 0.0122 | 73% |
| Zn–H | 1.674 | 1 | 0.0123 | 0.0124 | 0.0126 | 0.0128 | 0.0134 | 0.0144 | 78% |
| Zn–H | 1.674 | 1 | 0.0123 | 0.0124 | 0.0126 | 0.0128 | 0.0134 | 0.0144 | 78% |
| Zn–I | 2.610 | 2 | 0.0023 | 0.0027 | 0.0042 | 0.0060 | 0.0087 | 0.0115 | 85% |
| Zn–I | 2.610 | 2 | 0.0023 | 0.0027 | 0.0042 | 0.0060 | 0.0087 | 0.0115 | 85% |
| Zn–I | 2.621 | 2 | 0.0023 | 0.0028 | 0.0043 | 0.0061 | 0.0090 | 0.0118 | 86% |
| Zn–I | 2.621 | 2 | 0.0023 | 0.0028 | 0.0043 | 0.0061 | 0.0089 | 0.0118 | 86% |
| Zn–I | 2.622 | 2 | 0.0023 | 0.0028 | 0.0044 | 0.0062 | 0.0090 | 0.0119 | 86% |
| Zn–I | 2.622 | 2 | 0.0023 | 0.0028 | 0.0043 | 0.0061 | 0.0090 | 0.0118 | 85% |
| Zn–I | 2.622 | 2 | 0.0023 | 0.0028 | 0.0043 | 0.0061 | 0.0090 | 0.0118 | 86% |
| Zn–I | 2.623 | 2 | 0.0023 | 0.0028 | 0.0044 | 0.0062 | 0.0090 | 0.0119 | 86% |
| Zn–I | 2.630 | 1 | 0.0023 | 0.0029 | 0.0045 | 0.0064 | 0.0094 | 0.0124 | 87% |
| Zn–I | 2.631 | 2 | 0.0024 | 0.0029 | 0.0046 | 0.0065 | 0.0094 | 0.0125 | 87% |
| Zn–I | 2.631 | 1 | 0.0024 | 0.0029 | 0.0046 | 0.0065 | 0.0095 | 0.0125 | 88% |
| Zn–I | 2.631 | 2 | 0.0024 | 0.0029 | 0.0046 | 0.0065 | 0.0094 | 0.0124 | 87% |
| Zn–I | 2.632 | 2 | 0.0024 | 0.0029 | 0.0046 | 0.0065 | 0.0095 | 0.0125 | 87% |
| Zn–I | 2.632 | 1 | 0.0024 | 0.0029 | 0.0046 | 0.0065 | 0.0095 | 0.0125 | 87% |
| Zn–I | 2.632 | 2 | 0.0024 | 0.0029 | 0.0046 | 0.0065 | 0.0095 | 0.0126 | 88% |
| Zn–I | 2.633 | 1 | 0.0024 | 0.0029 | 0.0046 | 0.0066 | 0.0096 | 0.0127 | 88% |

Where a shell is narrow, a measurement sees its thermal σ² and the static variance of its lengths added together. By kind, and split at any gap of over 0.2 Å, these are:

| Pair | Contacts in the primitive cell | Mean length (Å) | Static variance (Å²) | Thermal σ² at 20 K (Å²) | At 300 K | Range of lengths (Å) | Range of σ² at 300 K |
| --- | --- | --- | --- | --- | --- | --- | --- |
| Zn–H | 4 | 1.654 | 0.0004 | 0.0115 | 0.0119 | 1.634 to 1.674 | 0.0111 to 0.0128 |
| Zn–I | 28 | 2.624 | 0.0001 | 0.0023 | 0.0063 | 2.610 to 2.633 | 0.0060 to 0.0066 |

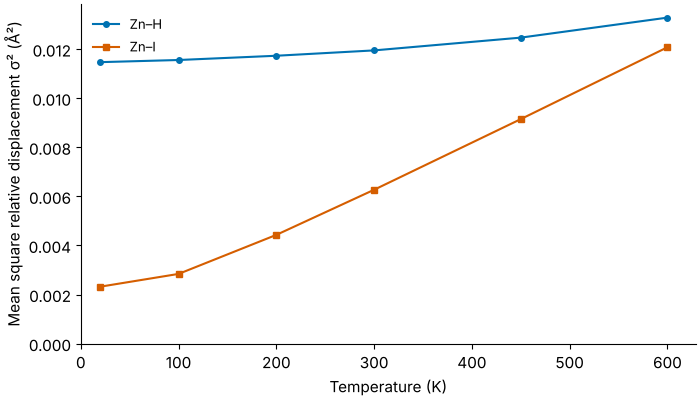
The mean σ² of each kind of near contact in S1. A stiff bond has a small value that rises slowly.

#### Pair distribution

Every pair within 13.5 Å adds a Gaussian of variance σ² at its distance. With ρᵢⱼ(r) the pairs of two elements per Å and per atom, each counted from both of its atoms, ρ the atoms per Å³ and w an element's weight, G(r) = Σ wᵢ·wⱼ·ρᵢⱼ(r)/(⟨w⟩²·r) − 4πr·ρ. Here ρ = 1/32.385. For X-rays w is taken as the atomic number, and for neutrons it is the natural element's scattering length in pymatgen's table. That length is negative for H, whose pairs with the other elements give negative peaks. At 300 K, in 1/Å²:

| r (Å) | X-rays | neutrons |
| --- | --- | --- |
| 1.20 | −0.47 | −0.47 |
| 1.30 | −0.50 | −0.51 |
| 1.40 | −0.54 | −0.60 |
| 1.50 | −0.58 | −0.88 |
| 1.60 | −0.61 | −1.28 |
| 1.70 | −0.65 | −1.29 |
| 1.80 | −0.69 | −0.97 |
| 1.90 | −0.74 | −0.79 |
| 2.00 | −0.78 | −0.78 |
| 2.10 | −0.81 | −0.81 |
| 2.20 | −0.85 | −0.85 |
| 2.30 | −0.89 | −0.88 |
| 2.40 | −0.84 | −0.81 |
| 2.50 | 0.34 | 0.92 |
| 2.60 | 3.10 | 4.96 |
| 2.70 | 1.65 | 2.95 |
| 2.80 | −0.62 | −0.32 |
| 2.90 | −1.06 | −1.02 |
| 3.00 | −1.15 | −1.23 |
| 3.10 | −1.20 | −1.35 |
| 3.20 | −1.23 | −1.46 |
| 3.30 | −1.27 | −1.58 |
| 3.40 | −1.31 | −1.67 |
| 3.50 | −1.34 | −1.73 |
| 3.60 | −1.34 | −1.72 |
| 3.70 | −1.25 | −1.58 |
| 3.80 | −0.88 | −1.17 |
| 3.90 | 0.03 | −0.24 |
| 4.00 | 1.62 | 1.33 |
| 4.10 | 3.43 | 3.07 |
| 4.20 | 4.46 | 3.95 |
| 4.30 | 4.06 | 3.39 |
| 4.40 | 2.47 | 1.82 |
| 4.50 | 0.72 | 0.31 |
| 4.60 | −0.24 | −0.27 |
| 4.70 | −0.25 | 0.12 |
| 4.80 | 0.19 | 0.92 |
| 4.90 | 0.52 | 1.48 |
| 5.00 | 0.45 | 1.42 |
| 5.10 | −0.04 | 0.73 |
| 5.20 | −0.70 | −0.24 |
| 5.30 | −1.26 | −1.07 |
| 5.40 | −1.58 | −1.57 |
| 5.50 | −1.64 | −1.74 |
| 5.60 | −1.48 | −1.64 |
| 5.70 | −1.14 | −1.33 |
| 5.80 | −0.75 | −0.91 |
| 5.90 | −0.47 | −0.61 |
| 6.00 | −0.41 | −0.55 |
| 6.10 | −0.51 | −0.63 |
| 6.20 | −0.54 | −0.54 |
| 6.30 | −0.33 | −0.07 |
| 6.40 | −0.01 | 0.55 |
| 6.50 | 0.07 | 0.78 |
| 6.60 | −0.27 | 0.36 |
| 6.70 | −0.85 | −0.45 |
| 6.80 | −1.26 | −1.12 |
| 6.90 | −1.17 | −1.30 |
| 7.00 | −0.44 | −0.87 |
| 7.10 | 0.81 | 0.05 |
| 7.20 | 2.14 | 1.11 |
| 7.30 | 2.98 | 1.87 |
| 7.40 | 2.97 | 2.05 |
| 7.50 | 2.23 | 1.71 |
| 7.60 | 1.19 | 1.13 |
| 7.70 | 0.26 | 0.51 |
| 7.80 | −0.44 | −0.08 |
| 7.90 | −0.91 | −0.63 |
| 8.00 | −1.19 | −1.04 |

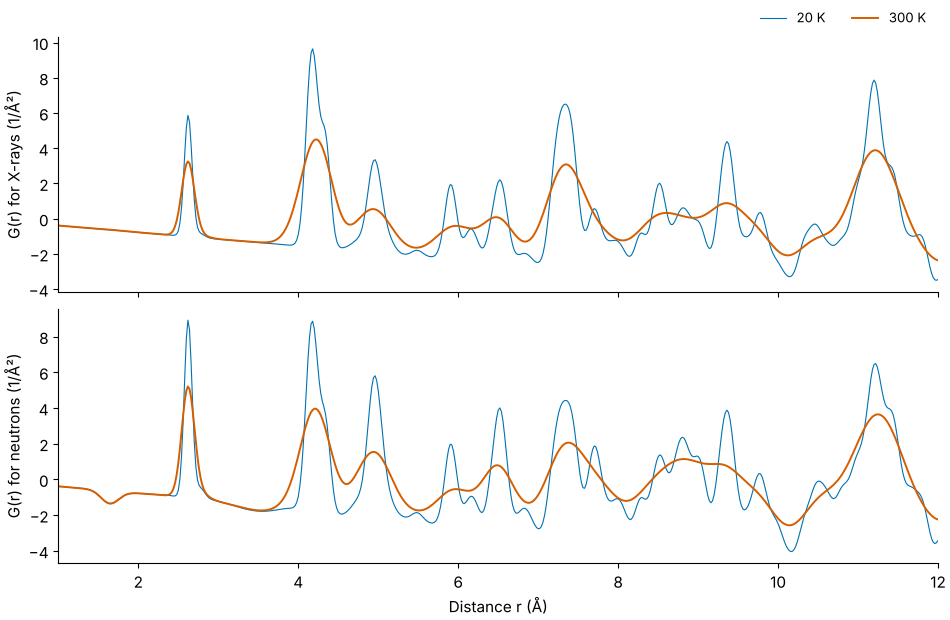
The reduced pair distribution function of S1 at 20 and 300 K, weighted for X-rays and for neutrons. The peaks' widths come from harmonic vibration alone, with no instrument's blur.

#### Kinetic energies and isotopes

An atom's kinetic energy K is half of its share of every mode's energy, and its mean force constant is its mass times its mean square angular frequency. K exceeds the classical 3kT/2 by an amount that, when hot, goes as the force constant over the mass, so among one element's sites the stiffest draws the heavy isotopes most. Modes too soft to count elsewhere are given their classical energy here. For a nominal isotope one unit heavier than the element's mean mass m, whether or not it has one, ln β = (K/kT − 3/2)/(m + 1), to first order in the mass. For the first site below at 300 K that is (107.305/25.852 − 1.5)/(1.01 + 1) = 1320.09×10⁻³. Between two phases at equilibrium the difference of their 1000 ln β is the vibrational part of the fractionation, per thousand. In the heaviest elements the nucleus's size matters more.

| Element | Atoms | Nearest neighbour (Å) | K at 20 K (meV) | K at 300 K | K at 600 K | Force constant (N/m) | 1000 ln β at 300 K | At 600 K |
| --- | --- | --- | --- | --- | --- | --- | --- | --- |
| H | 1 | 1.634 | 103.074 | 107.305 | 124.280 | 90 | 1320.09 | 450.04 |
| H | 1 | 1.634 | 103.071 | 107.303 | 124.279 | 90 | 1320.06 | 450.03 |
| Zn | 1 | 2.622 | 12.961 | 40.447 | 78.398 | 88 | 0.97 | 0.25 |
| Zn | 1 | 2.621 | 12.958 | 40.447 | 78.398 | 88 | 0.97 | 0.25 |
| Zn | 1 | 2.623 | 12.963 | 40.447 | 78.398 | 88 | 0.97 | 0.25 |
| Zn | 1 | 1.634 | 12.922 | 40.867 | 78.716 | 128 | 1.22 | 0.34 |
| Zn | 1 | 1.634 | 12.922 | 40.867 | 78.716 | 128 | 1.22 | 0.34 |
| Zn | 1 | 2.621 | 12.980 | 40.452 | 78.401 | 88 | 0.98 | 0.25 |
| Zn | 1 | 2.622 | 12.978 | 40.452 | 78.400 | 88 | 0.98 | 0.25 |
| Zn | 1 | 2.622 | 12.958 | 40.446 | 78.398 | 88 | 0.97 | 0.25 |
| I | 1 | 2.623 | 7.839 | 39.460 | 77.899 | 69 | 0.21 | 0.05 |
| I | 1 | 2.632 | 7.817 | 39.442 | 77.890 | 67 | 0.20 | 0.05 |
| I | 1 | 2.631 | 7.903 | 39.456 | 77.897 | 69 | 0.21 | 0.05 |
| I | 1 | 2.610 | 8.000 | 39.515 | 77.929 | 75 | 0.22 | 0.06 |
| I | 1 | 2.621 | 7.922 | 39.473 | 77.906 | 71 | 0.21 | 0.05 |
| I | 1 | 2.631 | 7.899 | 39.455 | 77.897 | 69 | 0.20 | 0.05 |
| I | 1 | 2.622 | 7.844 | 39.461 | 77.899 | 69 | 0.21 | 0.05 |
| I | 1 | 2.631 | 7.815 | 39.442 | 77.890 | 67 | 0.20 | 0.05 |
| I | 1 | 2.630 | 7.898 | 39.455 | 77.897 | 69 | 0.20 | 0.05 |
| I | 1 | 2.622 | 7.923 | 39.473 | 77.906 | 70 | 0.21 | 0.05 |
| I | 1 | 2.622 | 7.919 | 39.472 | 77.905 | 70 | 0.21 | 0.05 |
| I | 1 | 2.621 | 7.924 | 39.473 | 77.906 | 71 | 0.21 | 0.05 |
| I | 1 | 2.610 | 8.000 | 39.515 | 77.928 | 75 | 0.22 | 0.06 |
| I | 1 | 2.632 | 7.896 | 39.454 | 77.896 | 69 | 0.20 | 0.05 |

### Limits

As a test, six supercells were drawn from the harmonic phonons' own distribution of displacements, with zero-point motion. This is the rms force that the harmonic constants miss in them, as a share of the whole, at the first of 100, 300 and 600 K where it passes 40%. A large share need not shift an element's mean frequency much.

| T (K) | All atoms of S1 | H | Zn | I |
| --- | --- | --- | --- | --- |
| 600 | 43% | 50% | 46% | 38% |

The motion is harmonic, so the peaks are symmetric. These values have no error bar of their own. With the force constants interpolated between the supercell's own wave vectors, S1 has imaginary modes down to 0.16i THz, which are left out of any sum that meets them. At q = (1/5, 0, 1/5) in the conventional cell's reciprocal axes, interpolation gives 0.15i THz, and a supercell that holds that wave vector gives 0.43 THz. So that mode is an artefact of the interpolation. In S1 43% of the rms force at 600 K isn't harmonic, so its values at that temperature and above are rough. No separate long-range electric term is added to the phonons, so the splitting of longitudinal from transverse optical modes is missing at Γ and rough near it. Hydrogen's ln β is rough, since it is first order in a mass that doubles.

## Optical properties of Zn4HI7 in polymorph S1

It is one ordered structure, in space group P1.

#### Set-up

The cell has 24 atoms, and these vectors in Å, which fix the axes x, y and z and all fractional coordinates: a₁ = (4.2161, 0.0033, 0.0054); a₂ = (0.0012, 4.2781, -0.0004); a₃ = (-2.0406, -0.0206, 43.6323). The ground state is that of r²SCAN+rVV10 in VASP, at 600 eV on a 6×6×1 mesh, with 196 valence electrons.

```
       N       E                     dE             d eps       ncg     rms          rms(c)
DAV:   1    -0.429308511775E+03   -0.42931E+03   -0.62677E+00  7500   0.239E+01    0.479E+00
DAV:   2    -0.429171813498E+03    0.13670E+00   -0.12410E+00  6720   0.236E+01    0.301E+00
DAV:   3    -0.429181388340E+03   -0.95748E-02   -0.96122E-02  7590   0.596E+00    0.108E+00
DAV:   4    -0.429180640390E+03    0.74795E-03   -0.16435E-02  7260   0.270E+00    0.137E-01
DAV:   5    -0.429180679278E+03   -0.38888E-04   -0.26162E-03  7815   0.101E+00    0.177E-01
DAV:   6    -0.429180720958E+03   -0.41680E-04   -0.31177E-04  7740   0.138E-01    0.192E-01
DAV:   7    -0.429180720434E+03    0.52417E-06   -0.11831E-04  6915   0.257E-01    0.206E-01
DAV:   8    -0.429180974930E+03   -0.25450E-03   -0.70854E-04  9165   0.457E-01    0.270E-01
DAV:   9    -0.429181017536E+03   -0.42606E-04   -0.23736E-04  8670   0.232E-01    0.263E-01
DAV:  10    -0.429180908095E+03    0.10944E-03   -0.56506E-05  7455   0.168E-01    0.227E-01
DAV:  11    -0.429180795259E+03    0.11284E-03   -0.14914E-04  9150   0.220E-01    0.176E-01
DAV:  12    -0.429180806889E+03   -0.11630E-04   -0.25864E-05  5670   0.506E-02    0.176E-01
DAV:  13    -0.429180797686E+03    0.92024E-05   -0.29792E-06  3330   0.284E-02    0.169E-01
DAV:  14    -0.429180743626E+03    0.54060E-04   -0.24463E-05  4950   0.103E-01    0.131E-01
DAV:  15    -0.429180746829E+03   -0.32030E-05   -0.16115E-05  5550   0.236E-02
   1 F= -.42918075E+03 E0= -.42918075E+03  d E =-.223641E-18
```

Its density was then held while many empty bands were found on other meshes. ε₂ is the sum of the squared dipoles of all the vertical transitions at each energy, integrated by tetrahedra, and ε₁ follows from it by the Kramers–Kronig relation. This treats electrons and holes as independent, so it has no excitons, no local fields and no transitions that need a phonon. These are the optical run's main settings.

```
ENCUT = 600
NBANDS = 323
ISMEAR = -5
SIGMA = 0.03
METAGGA = R2SCAN
LUSE_VDW = True
BPARAM = 11.95
CPARAM = 0.0093
ICHARG = 11
LOPTICS = True
OMEGAMAX = 120
NEDOS = 12001
CSHIFT = 1e-06
```

#### Convergence

On the 4×4×1 mesh VASP's real part begins with the static tensor:

```
  frequency dependent      REAL DIELECTRIC FUNCTION (independent particle, no local field effects) density-density
     E(ev)        X           Y           Z          XY          YZ          ZX
    0.000000    4.986408    4.791800    4.631210    0.000981    0.001267    0.002184
```

On the 5×5×2 mesh VASP's real part begins with the static tensor:

```
  frequency dependent      REAL DIELECTRIC FUNCTION (independent particle, no local field effects) density-density
     E(ev)        X           Y           Z          XY          YZ          ZX
    0.000000    4.852824    4.684138    4.648215    0.001561    0.000466    0.002457
```

| Mesh | Distinct points | Bands | Complete to (eV) | Least direct gap (eV) | ε₁(0) along x | Along y | Along z | Mean |
| --- | --- | --- | --- | --- | --- | --- | --- | --- |
| 4×4×1 | 10 | 330 | 23.11 | 2.678 | 4.986 | 4.792 | 4.631 | 4.803 |
| 5×5×2 | 26 | 360 | 25.48 | 2.667 | 4.853 | 4.684 | 4.648 | 4.728 |

A run is complete up to its top band's lowest level, measured from the valence top. VASP rounds the number of bands up to suit its processors, so two meshes can have unlike numbers. The finer mesh is the one used from here on. As a check, the static limit was also summed directly from the dipoles at the mesh's points, as ε = 1 + (8π e²/V) Σ w r²/ΔE, where r² is the squared dipole as a mean over x, y and z, with e² = 14.400 eV Å, V = 787.04 Å³ and w each point's weight with its spins. That gives 4.767, against 4.728 from VASP. Up to 21 eV, where both runs are complete, this sum is 4.854 on the coarser mesh and 4.738 on the finer. The table shows how this sum and the oscillator strengths build up with the transitions' energy.

| Up to (eV) | ε₁(0) so far | Electrons' worth of strength |
| --- | --- | --- |
| 3 | 1.039 | 0.18 |
| 4 | 1.248 | 1.76 |
| 5 | 1.844 | 9.01 |
| 6 | 2.446 | 19.23 |
| 7 | 3.092 | 34.95 |
| 8 | 3.651 | 52.81 |
| 9 | 4.045 | 68.80 |
| 10 | 4.271 | 80.36 |
| 12 | 4.517 | 96.81 |
| 14 | 4.619 | 106.44 |
| 16 | 4.676 | 113.69 |
| 18 | 4.710 | 119.25 |
| 20 | 4.730 | 123.49 |
| 22 | 4.744 | 126.91 |
| 24 | 4.752 | 129.45 |
| 26 | 4.759 | 131.64 |
| 28 | 4.763 | 133.31 |
| 30 | 4.765 | 134.31 |
| all | 4.767 | 135.60 |

A complete set of bands would give about the cell's 196 electrons, so 60 are missing, all in transitions above 25.48 eV. One electron's strength at the energy ΔE adds (4π e² ħ²/mV)/ΔE² = 1.75 eV²/ΔE² to the static permittivity. So the permittivity here is too low, by at most 60 × 1.75/25.48² = 0.16, and by less as far as those transitions lie higher.

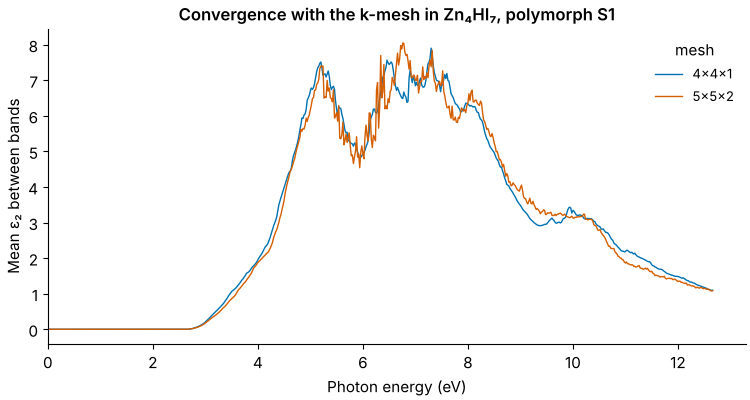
The mean ε₂ of transitions between bands on each k-mesh, as calculated, with no shift and no further smoothing.

#### The gap

The band edges were sought on the finer mesh and in a further run at the held density, at Γ and at the band edges' own points. These are VASP's levels in eV round the gap, where the edges and the least direct gap lie.

```
 k-point     1 :       0.0000    0.0000    0.5000
  band No.  band energies     occupation
     97       1.7422      2.00000
     98       1.7727      2.00000
     99       4.4398      0.00000
    100       4.6291      0.00000
```

So r²SCAN+rVV10 has the valence top at (0, 0, 0.5) and the conduction bottom at (0, 0, 0.5), and its gap is 4.4398 − 1.7727 = 2.667 eV. The least direct gap is 2.667 eV, at (0, 0, 0.5).

A semilocal functional tends to make gaps too narrow, so the levels were calculated again in the hybrid HSE06. A gap needs fewer k-points than a spectrum does. It was run at 500 eV on a 4×4×1 mesh, with the band edges' own points added at no weight where the mesh lacks them. r²SCAN was run first with the same settings and no rVV10, to give the starting orbitals and a gap to compare with.

```
 k-point    11 :       0.0000    0.0000   -0.5000
  band No.  band energies     occupation
     97       1.7480      2.00000
     98       1.7785      2.00000
     99       4.4774      0.00000
    100       4.6624      0.00000
```

Its gap is 4.4774 − 1.7785 = 2.699 eV, and its least direct gap among these few points 2.699 eV. The hybrid then took these settings and cycles.

```
ENCUT = 500
NBANDS = 120
GGA = PE
LHFCALC = True
HFSCREEN = 0.20787
PRECFOCK = Fast
```

```
       N       E                     dE             d eps       ncg     rms          rms(c)
DAV:   1    -0.605890227871E+02   -0.60589E+02   -0.29010E+00  4570   0.330E+01    0.111E+00
DAV:   2    -0.606604872764E+02   -0.71464E-01   -0.76517E-01  4320   0.452E+00    0.942E-01
DAV:   3    -0.606540032837E+02    0.64840E-02   -0.53924E-02  4590   0.243E+00    0.642E-01
DAV:   4    -0.606517087246E+02    0.22946E-02   -0.99371E-03  3860   0.115E+00    0.439E-01
DAV:   5    -0.606510138721E+02    0.69485E-03   -0.29471E-03  2610   0.381E-01    0.310E-01
DAV:   6    -0.606507566322E+02    0.25724E-03   -0.10686E-03  2120   0.146E-01    0.225E-01
DAV:   7    -0.606506406162E+02    0.11602E-03   -0.35108E-04  1620   0.128E-01
   1 F= -.60650641E+02 E0= -.60650641E+02  d E =-.869533E-14
```

These are its levels at every point that was run.

```
 k-point     1 :       0.0000    0.0000    0.0000
  band No.  band energies     occupation
     97       1.3637      2.00000
     98       1.3952      2.00000
     99       4.6706      0.00000
    100       4.8166      0.00000
 k-point     2 :       0.2500    0.0000    0.0000
  band No.  band energies     occupation
     97       1.2146      2.00000
     98       1.2747      2.00000
     99       5.2303      0.00000
    100       5.2774      0.00000
 k-point     3 :       0.5000    0.0000    0.0000
  band No.  band energies     occupation
     97       1.1061      2.00000
     98       1.1104      2.00000
     99       5.0872      0.00000
    100       5.1056      0.00000
 k-point     4 :       0.0000    0.2500    0.0000
  band No.  band energies     occupation
     97       1.3329      2.00000
     98       1.3446      2.00000
     99       5.1198      0.00000
    100       5.3744      0.00000
 k-point     5 :       0.2500    0.2500    0.0000
  band No.  band energies     occupation
     97       0.8647      2.00000
     98       0.9449      2.00000
     99       6.1792      0.00000
    100       6.2662      0.00000
 k-point     6 :       0.5000    0.2500    0.0000
  band No.  band energies     occupation
     97       0.5945      2.00000
     98       0.5986      2.00000
     99       6.0695      0.00000
    100       6.0815      0.00000
 k-point     7 :      -0.2500    0.2500    0.0000
  band No.  band energies     occupation
     97       0.8694      2.00000
     98       0.9475      2.00000
     99       6.1790      0.00000
    100       6.2664      0.00000
 k-point     8 :       0.0000    0.5000    0.0000
  band No.  band energies     occupation
     97       1.1744      2.00000
     98       1.1791      2.00000
     99       5.2303      0.00000
    100       5.2366      0.00000
 k-point     9 :       0.2500    0.5000    0.0000
  band No.  band energies     occupation
     97       0.6007      2.00000
     98       0.6110      2.00000
     99       6.1046      0.00000
    100       6.1304      0.00000
 k-point    10 :       0.5000    0.5000    0.0000
  band No.  band energies     occupation
     97       0.2889      2.00000
     98       0.2958      2.00000
     99       5.6168      0.00000
    100       5.6363      0.00000
 k-point    11 :       0.0000    0.0000   -0.5000
  band No.  band energies     occupation
     97       1.3631      2.00000
     98       1.3957      2.00000
     99       4.6597      0.00000
    100       4.8559      0.00000
```

The valence top lies at (0, 0, -0.5) and the conduction bottom at (0, 0, -0.5), so the gap is 4.6597 − 1.3957 = 3.264 eV. Among these points the least direct gap is 3.264 eV, at (0, 0, -0.5). At the same settings the hybrid thus changes the gap by +0.565 eV. Those settings, with no rVV10, a lower cutoff and fewer points, take the gap from r²SCAN+rVV10's 2.667 to 2.699 eV, which no error bar here covers. Against the gap of the spectrum's own bands, HSE06's lies 3.2640 − 2.6671 = 0.5969 eV higher. Moving all their empty levels up by that puts their least direct gap at 2.667 + 0.597 = 3.26 eV.

For an error bar both were run again on a 3×3×1 mesh. First r²SCAN, then HSE06:

```
 k-point     6 :       0.0000    0.0000   -0.5000
  band No.  band energies     occupation
     97       1.7613      2.00000
     98       1.7927      2.00000
     99       4.4863      0.00000
    100       4.6711      0.00000
```

```
 k-point     6 :       0.0000    0.0000   -0.5000
  band No.  band energies     occupation
     97       1.3692      2.00000
     98       1.4023      2.00000
     99       4.6784      0.00000
    100       4.8745      0.00000
```

Here the gaps are 4.4863 − 1.7927 = 2.694 eV and 4.6784 − 1.4023 = 3.276 eV, so the hybrid's change is +0.583 eV. HSE06's gaps on the two meshes differ by |3.2640 − 3.2761| = 0.0121 eV.

Heavy atoms' orbitals make up part of the band edges, so r²SCAN was also run with spinors and spin–orbit coupling, self-consistently on a 3×3×1 mesh with the band edges' own points added. Without the coupling it gave edges that are already printed above. These are the edges with it, where each level holds one electron.

```
 k-point    10 :       0.0000    0.0000   -0.5000
  band No.  band energies     occupation
    193       2.0083      1.00000
    194       2.0083      1.00000
    195       2.0578      1.00000
    196       2.0578      1.00000
    197       4.4935      0.00000
    198       4.4935      0.00000
    199       4.6799      0.00000
    200       4.6799      0.00000
```

The gap goes from 4.4863 − 1.7927 = 2.694 eV to 4.4935 − 2.0578 = 2.436 eV, a change of -0.258 eV. Added to HSE06's gap, that gives 3.01 eV. The spectrum below leaves the coupling out.

#### Which transitions are allowed

A transition's oscillator strength along an axis is f = ΔE |r|² / (ħ²/2m), with r the dipole between its two states, read from VASP's file WAVEDER. It is added up over degenerate levels, for one spin. ħ²/2m is 3.810 eV Å². Here and below, physical constants are CODATA's. V1 is the highest filled band and C1 the lowest empty one. Here a transition counts as allowed if f reaches 0.05 along some axis, as forbidden if it stays under 0.001, and as weak in between. These are the lowest at the points of the further run, among those from at most the 11 highest filled bands to at most the 7 lowest empty ones, with r²SCAN+rVV10's own energies.

At (0, 0, 0.5):

| ΔE (eV) | From | To | r² along x, y, z (Å²) | f along x | f along y | f along z | Kind |
| --- | --- | --- | --- | --- | --- | --- | --- |
| 2.667 | V1 (I p 95%) | C1 (Zn s 54%, I s 22% and I p 18%) | 1.7905, 0.0001, 0.0176 | 1.2534 | 0.0001 | 0.0123 | allowed |
| 2.698 | V2 (I p 95%) | C1 (Zn s 54%, I s 22% and I p 18%) | 0.0311, 0.0001, 0.0132 | 0.0220 | 0.0001 | 0.0093 | weak |
| 2.748 | V3 (I p 95%) | C1 (Zn s 54%, I s 22% and I p 18%) | 0.0000, 1.4626, 0.0001 | 0.0000 | 1.0550 | 0.0001 | allowed |
| 2.813 | V4 (I p 92%) | C1 (Zn s 54%, I s 22% and I p 18%) | 0.0012, 0.4276, 0.1460 | 0.0009 | 0.3157 | 0.1078 | allowed |
| 2.843 | V5 (I p 94%) | C1 (Zn s 54%, I s 22% and I p 18%) | 0.0058, 0.0076, 0.0337 | 0.0043 | 0.0056 | 0.0251 | weak |
| 2.856 | V1 (I p 95%) | C2 (Zn s 51%, I p 23% and I s 18%) | 0.0111, 0.0000, 0.0006 | 0.0083 | 0.0000 | 0.0004 | weak |
| 2.866 | V6 (I p 88%) | C1 (Zn s 54%, I s 22% and I p 18%) | 0.0080, 0.0027, 0.3789 | 0.0060 | 0.0020 | 0.2850 | allowed |
| 2.887 | V2 (I p 95%) | C2 (Zn s 51%, I p 23% and I s 18%) | 0.8929, 0.0003, 0.0096 | 0.6766 | 0.0002 | 0.0072 | allowed |
| 2.906 | V7 (I p 90%) | C1 (Zn s 54%, I s 22% and I p 18%) | 0.0786, 0.0312, 1.7707 | 0.0599 | 0.0238 | 1.3505 | allowed |
| 2.934 | V8 (I p 93%) | C1 (Zn s 54%, I s 22% and I p 18%) | 0.1162, 0.0115, 0.4978 | 0.0895 | 0.0089 | 0.3834 | allowed |
| 2.938 | V3 (I p 95%) | C2 (Zn s 51%, I p 23% and I s 18%) | 0.0002, 0.3844, 0.0006 | 0.0001 | 0.2964 | 0.0004 | allowed |
| 2.956 | V9 (I p 94%) | C1 (Zn s 54%, I s 22% and I p 18%) | 0.0001, 0.2704, 0.0610 | 0.0001 | 0.2098 | 0.0473 | allowed |

At Γ:

| ΔE (eV) | From | To | r² along x, y, z (Å²) | f along x | f along y | f along z | Kind |
| --- | --- | --- | --- | --- | --- | --- | --- |
| 2.678 | V1 (I p 95%) | C1 (Zn s 53%, I s 21% and I p 19%) | 1.7309, 0.0001, 0.0135 | 1.2168 | 0.0000 | 0.0095 | allowed |
| 2.708 | V2 (I p 95%) | C1 (Zn s 53%, I s 21% and I p 19%) | 0.0147, 0.0002, 0.0051 | 0.0104 | 0.0001 | 0.0036 | weak |
| 2.759 | V3 (I p 95%) | C1 (Zn s 53%, I s 21% and I p 19%) | 0.0000, 1.4482, 0.0008 | 0.0000 | 1.0486 | 0.0006 | allowed |
| 2.820 | V1 (I p 95%) | C2 (Zn s 52%, I p 21% and I s 19%) | 0.0063, 0.0000, 0.0015 | 0.0047 | 0.0000 | 0.0011 | weak |
| 2.825 | V4 (I p 91%) | C1 (Zn s 53%, I s 21% and I p 19%) | 0.0001, 0.4227, 0.0479 | 0.0001 | 0.3134 | 0.0355 | allowed |
| 2.849 | V2 (I p 95%) | C2 (Zn s 52%, I p 21% and I s 19%) | 1.0301, 0.0002, 0.0170 | 0.7702 | 0.0001 | 0.0127 | allowed |
| 2.854 | V5 (I p 94%) | C1 (Zn s 53%, I s 21% and I p 19%) | 0.0222, 0.0066, 0.0074 | 0.0166 | 0.0050 | 0.0056 | weak |
| 2.880 | V6 (I p 90%) | C1 (Zn s 53%, I s 21% and I p 19%) | 0.0002, 0.0007, 0.0432 | 0.0001 | 0.0005 | 0.0327 | weak |
| 2.900 | V3 (I p 95%) | C2 (Zn s 52%, I p 21% and I s 19%) | 0.0004, 0.3930, 0.0034 | 0.0003 | 0.2991 | 0.0026 | allowed |
| 2.933 | V7 (I p 94%) | C1 (Zn s 53%, I s 21% and I p 19%) | 0.1842, 0.0065, 0.3090 | 0.1418 | 0.0050 | 0.2378 | allowed |
| 2.959 | V8 (I p 91%) | C1 (Zn s 53%, I s 21% and I p 19%) | 0.0010, 0.3032, 0.2696 | 0.0008 | 0.2355 | 0.2094 | allowed |
| 2.966 | V4 (I p 91%) | C2 (Zn s 52%, I p 21% and I s 19%) | 0.0028, 0.7860, 0.0243 | 0.0022 | 0.6120 | 0.0189 | allowed |

The lowest transition, at (0, 0, 0.5), goes from I p 95% to Zn s 54%, I s 22% and I p 18%. It is allowed, with f = 1.253 along x.

#### The spectrum

These are rows of VASP's imaginary part, every 0.1 eV and then every 0.5, on the 5×5×2 mesh, from just under the gap, before any shift.

```
  frequency dependent IMAGINARY DIELECTRIC FUNCTION (independent particle, no local field effects) density-density
     E(ev)      X         Y         Z        XY        YZ        ZX
    2.400000    0.000000    0.000000    0.000000    0.000000    0.000000    0.000000
    2.500000    0.000000    0.000000    0.000000    0.000000    0.000000    0.000000
    2.600000    0.000000    0.000000    0.000000    0.000000    0.000000    0.000000
    2.700000    0.016611    0.000040    0.000166   -0.000091    0.000006   -0.001542
    2.800000    0.072993    0.030486    0.001195    0.000051    0.000086   -0.007038
    2.900000    0.139328    0.111815    0.008187    0.001328    0.005099   -0.013068
    3.000000    0.231997    0.220534    0.072504    0.002707    0.005546   -0.014810
    3.100000    0.340435    0.371531    0.170247    0.004559    0.006324   -0.014687
    3.200000    0.387407    0.530677    0.288116    0.006879    0.006470   -0.006691
    3.300000    0.471298    0.678119    0.454140    0.006539    0.002620    0.000737
    3.400000    0.572794    0.843273    0.645780   -0.001569   -0.003922    0.010615
    3.500000    0.816373    0.958022    0.804200   -0.010521   -0.000747   -0.006499
    3.600000    0.988145    1.124189    1.000229   -0.019768    0.006805   -0.004146
    3.700000    1.215803    1.243232    1.225085   -0.019554    0.009915   -0.012592
    3.800000    1.364134    1.431157    1.449218   -0.013749    0.006112   -0.001634
    3.900000    1.529717    1.574913    1.853928   -0.013001    0.002016    0.001511
    4.000000    1.748158    1.662296    2.208387   -0.011020    0.016090    0.000706
    4.100000    1.871085    1.716307    2.487518   -0.009385    0.004353    0.009118
    4.200000    1.990726    1.740307    2.784849   -0.007139   -0.003005    0.005107
    4.300000    2.422972    2.326062    3.039895   -0.004502   -0.008689    0.007373
    4.400000    3.112510    2.636451    3.230854   -0.005551   -0.007067   -0.000275
    4.500000    4.103666    3.423686    3.352504   -0.007161   -0.003563   -0.007564
    4.600000    5.056153    4.439245    3.511083    0.016181    0.000845    0.006727
    4.700000    5.617705    5.009755    3.793391    0.056534    0.001886   -0.021928
    4.800000    6.668418    5.548020    3.905145   -0.022045    0.011974   -0.013989
    4.900000    7.169242    5.994391    4.066604   -0.018234   -0.012378    0.001841
    5.000000    7.488530    6.654052    4.480091   -0.028206   -0.042774    0.004650
    5.100000    8.151890    7.374570    4.641888    0.006095   -0.027329    0.005027
    5.200000    8.325924    8.889172    5.051766    0.136772    0.088106    0.029731
    5.300000    7.162561    7.162513    4.342488    0.085449   -0.006865   -0.067901
    5.400000    6.703694    7.144857    5.570912    0.069473    0.021470   -0.037544
    5.500000    6.661718    6.546989    5.856959   -0.102758   -0.082092   -0.023075
    5.600000    5.628223    4.773767    4.140638    0.039742    0.029063    0.047996
    5.700000    5.766978    5.129600    4.296897   -0.029362   -0.058671    0.108870
    5.800000    5.919394    4.733748    3.749046   -0.136719   -0.102083    0.079043
    5.900000    5.620988    4.348620    4.066991   -0.078403    0.005509    0.005920
    6.000000    6.366535    4.822626    3.882578    0.075369    0.117238    0.044400
    6.100000    6.055402    5.134104    3.761735    0.207184   -0.019900    0.028899
    6.200000    6.607206    4.880904    4.683429    0.255190    0.148632    0.224029
    6.300000    5.876435    4.748502    5.698153   -0.078746    0.017467   -0.023623
    6.400000    5.773477    4.701709   14.034894   -0.029378   -0.288657    0.179422
    6.500000    6.425032    5.546166    7.314645    0.009209   -0.049349   -0.041061
    6.600000    6.323882    5.476021    8.808713   -0.076038   -0.039092    0.126377
    6.700000    6.758652    6.189215    9.570260   -0.075271    0.029080    0.147791
    6.800000    6.543401    6.508630   10.148163    0.003555   -0.008769    0.155096
    6.900000    6.372267    6.336080   10.328963    0.247076   -0.010509    0.225451
    7.000000    5.580439    5.586755    9.480574    0.033251   -0.035976    0.041204
    7.100000    6.354735    6.836520    8.338991    0.000246   -0.029144    0.007344
    7.200000    6.531900    6.980051    7.524124    0.065227   -0.043967    0.072960
    7.300000    6.949780    7.468489    8.459926    0.100133   -0.006983   -0.154436
    7.400000    7.058759    6.874895    5.851996    0.005019   -0.076456    0.009121
    7.500000    6.659108    7.894886    6.064229   -0.025577    0.072892   -0.091415
    7.600000    5.874605    7.040758    5.741785   -0.053171   -0.037663   -0.001151
    7.700000    6.375842    6.779347    6.439685   -0.146737   -0.051543   -0.035234
    7.800000    5.102853    5.656297    6.619732   -0.006967    0.061680   -0.049573
    7.900000    5.851084    6.011110    6.668883   -0.120760    0.037248   -0.020871
    8.000000    6.495085    5.861239    6.475550   -0.000506    0.019467    0.011809
    8.100000    6.846040    6.339675    5.938518    0.001578    0.042004    0.001005
    8.200000    6.750177    6.204122    5.942371   -0.003430   -0.028733    0.004142
    8.300000    6.008866    5.750028    5.775291   -0.015461   -0.047156    0.043080
    8.400000    5.521692    5.423682    5.689753    0.025738   -0.011442    0.010986
    8.500000    4.927809    5.136726    5.464674    0.014397    0.009068    0.033150
    8.600000    4.458006    4.736595    5.044134    0.007019   -0.017262    0.027328
    8.700000    3.985258    4.614217    4.850286    0.016445   -0.000306    0.010951
    8.800000    3.721997    4.129195    4.739078    0.046348   -0.016252   -0.043726
    8.900000    3.818331    4.273337    4.140197    0.049576    0.008044   -0.001936
    9.000000    3.862890    4.313086    3.810239    0.048620    0.031915   -0.008483
    9.100000    3.775765    3.796610    3.575548    0.000545    0.004219    0.005726
    9.200000    3.566231    3.552778    3.377047    0.038948    0.019536   -0.010159
    9.300000    3.576736    3.577736    3.182521    0.109698    0.006137   -0.032541
    9.400000    3.397214    3.369676    3.178629    0.028276    0.018308    0.012121
    9.500000    3.284420    3.462938    2.977905   -0.026125   -0.002807   -0.013290
    9.600000    3.246806    3.607586    2.770235   -0.040401   -0.015168   -0.019498
    9.700000    3.306593    3.702219    2.738373   -0.057083   -0.023989   -0.033577
    9.800000    3.280639    3.634202    2.679291   -0.039739   -0.027499   -0.046071
    9.900000    3.377655    3.541481    2.536380   -0.052879   -0.011712   -0.045262
   10.000000    3.254409    3.452800    2.593601   -0.061179    0.017324   -0.013231
   10.100000    3.384380    3.461788    2.559992   -0.046487    0.027188    0.010576
   10.200000    3.406665    3.598446    2.713296   -0.058622    0.023601    0.023028
   10.300000    3.221687    3.460491    2.557436   -0.045131    0.000956    0.015618
   10.400000    3.119206    3.131798    2.523257    0.009578    0.000306   -0.002328
   10.500000    2.910688    2.899048    2.499014    0.004368   -0.026665   -0.022551
   10.600000    2.738139    2.665936    2.344142    0.019810   -0.012789   -0.017412
   10.700000    2.447225    2.397188    2.306114    0.037834    0.038565    0.016752
   10.800000    2.272590    2.275492    1.995971    0.027366   -0.000491   -0.020048
   10.900000    1.990185    2.155226    1.837558    0.014907   -0.000701   -0.014159
   11.000000    1.864733    1.997879    1.707477   -0.005028   -0.003872   -0.001048
   11.100000    1.771831    1.947971    1.683470   -0.011175   -0.004868    0.005572
   11.200000    1.700386    1.835770    1.645587    0.005126    0.004678   -0.001827
   11.300000    1.682654    1.834876    1.631983    0.014396    0.007648    0.003187
   11.400000    1.625435    1.772558    1.674385    0.002120   -0.001976   -0.002676
   11.500000    1.518156    1.652332    1.774446    0.004175   -0.014976   -0.023683
   11.600000    1.370709    1.503515    1.645981    0.009101   -0.017056   -0.022051
   11.700000    1.361216    1.453739    1.604798    0.001149    0.002171   -0.010954
   11.800000    1.267982    1.416895    1.590450    0.006485   -0.019110   -0.009255
   11.900000    1.258406    1.408206    1.504673    0.016380   -0.007770    0.001587
   12.000000    1.229024    1.331815    1.455101    0.013221   -0.006512   -0.003554
   12.100000    1.189928    1.255634    1.454970    0.001369    0.004604   -0.013704
   12.200000    1.148876    1.221356    1.405023   -0.000146    0.015978   -0.009567
   12.300000    1.108031    1.185599    1.358897    0.008570    0.000506   -0.007716
   12.400000    1.032619    1.134482    1.275210    0.010075    0.003221   -0.000211
   12.500000    1.091862    1.155377    1.249128    0.031042    0.007465   -0.002261
   12.600000    1.037580    1.064090    1.241639    0.018296   -0.000244    0.005327
   13.000000    1.013023    0.977906    1.036904    0.006920   -0.001853    0.003304
   13.500000    0.899981    0.950480    0.982753   -0.001343    0.001519    0.002351
   14.000000    0.838034    0.881461    0.842581    0.003689   -0.003687   -0.000439
   14.500000    0.699759    0.762834    0.742437   -0.002307    0.001519    0.001569
   15.000000    0.606244    0.621901    0.575453    0.000425    0.005738    0.001929
   15.500000    0.592217    0.605426    0.594572    0.003659   -0.000221    0.000047
   16.000000    0.600369    0.617760    0.587749   -0.008232   -0.001759    0.001811
   16.500000    0.506141    0.497434    0.461679   -0.004520   -0.002020    0.002805
   17.000000    0.424593    0.429699    0.415463   -0.002356   -0.000841   -0.000806
   17.500000    0.385687    0.433458    0.396567    0.002504    0.002536   -0.001386
   18.000000    0.391716    0.426812    0.378843    0.008751   -0.003430   -0.001380
   18.500000    0.322149    0.337820    0.311925   -0.001389    0.001215    0.000067
   19.000000    0.287692    0.306713    0.282960    0.001929    0.003310   -0.000359
   19.500000    0.312895    0.300991    0.278212   -0.006973    0.001556   -0.004590
   20.000000    0.275589    0.280208    0.249035    0.000935   -0.001386    0.002064
   20.500000    0.258020    0.254328    0.211520   -0.003208    0.003440   -0.002063
   21.000000    0.208021    0.222052    0.217630    0.000450   -0.000164    0.001083
   21.500000    0.204447    0.200449    0.221208   -0.001041    0.000719   -0.000562
   22.000000    0.174017    0.178328    0.218192    0.000255   -0.002489   -0.001035
   22.500000    0.166244    0.159772    0.170760    0.000133    0.000354   -0.000958
   23.000000    0.141748    0.146627    0.130052    0.000200    0.000694    0.000953
   23.500000    0.138135    0.146794    0.132699    0.000310   -0.001142    0.001078
   24.000000    0.142034    0.147366    0.135685   -0.000942    0.000075    0.000929
```

Every transition under 30 eV was moved up by the 0.597 eV that brings the gap to HSE06's, with its dipole kept, and ε₁ was found again. That takes the mean static permittivity from 4.73 to 4.42, with principal values from 4.35 to 4.53.

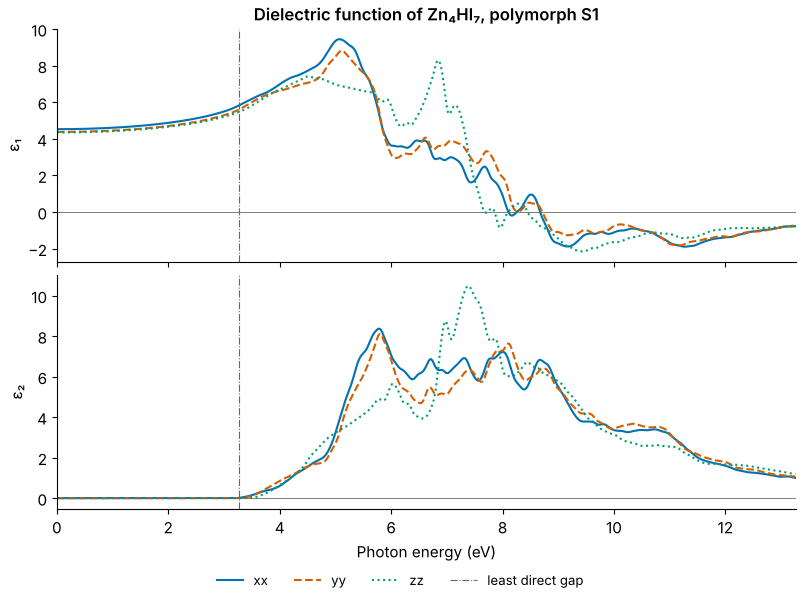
The real (top) and imaginary (bottom) diagonal parts of the dielectric tensor from independent transitions in r²SCAN+rVV10, moved up by 0.60 eV to HSE06's gap, smoothed by 0.05 eV.

The table gives the tensor that results, in the axes above, each value as a mean over 0.02 eV. The complex index is n + ik = √ε, the absorption coefficient is α = 4πk/λ, and the reflectance face on is |(√ε − 1)/(√ε + 1)|². In the table n, k and α are those of the mean of the tensor's diagonal, and R is the mean over its three principal polarisations.

| Energy (eV) | ε₁ xx | ε₁ yy | ε₁ zz | ε₁ xy | ε₁ xz | ε₁ yz | ε₂ xx | ε₂ yy | ε₂ zz | ε₂ xy | ε₂ xz | ε₂ yz | n | k | α (1/µm) | R (%) |
| --- | --- | --- | --- | --- | --- | --- | --- | --- | --- | --- | --- | --- | --- | --- | --- | --- |
| 0.0 | 4.53 | 4.38 | 4.35 | 0.00 | 0.00 | 0.00 | 0.00 | 0.00 | 0.00 | 0.00 | 0.00 | 0.00 | 2.102 | 0.000 | 0.00 | 12.6 |
| 0.5 | 4.55 | 4.39 | 4.36 | 0.00 | 0.00 | 0.00 | 0.00 | 0.00 | 0.00 | 0.00 | 0.00 | 0.00 | 2.106 | 0.000 | 0.00 | 12.7 |
| 1.0 | 4.61 | 4.45 | 4.42 | 0.00 | 0.00 | 0.00 | 0.00 | 0.00 | 0.00 | 0.00 | 0.00 | 0.00 | 2.119 | 0.000 | 0.00 | 12.9 |
| 1.5 | 4.71 | 4.55 | 4.51 | 0.00 | 0.00 | 0.00 | 0.00 | 0.00 | 0.00 | 0.00 | 0.00 | 0.00 | 2.142 | 0.000 | 0.00 | 13.2 |
| 2.0 | 4.87 | 4.70 | 4.66 | 0.00 | 0.00 | 0.00 | 0.00 | 0.00 | 0.00 | 0.00 | 0.00 | 0.00 | 2.178 | 0.000 | 0.00 | 13.7 |
| 2.3 | 5.01 | 4.83 | 4.78 | 0.00 | 0.00 | 0.00 | 0.00 | 0.00 | 0.00 | 0.00 | 0.00 | 0.00 | 2.207 | 0.000 | 0.00 | 14.2 |
| 2.4 | 5.06 | 4.88 | 4.82 | 0.00 | 0.00 | 0.00 | 0.00 | 0.00 | 0.00 | 0.00 | 0.00 | 0.00 | 2.218 | 0.000 | 0.00 | 14.3 |
| 2.5 | 5.11 | 4.93 | 4.87 | 0.00 | 0.00 | 0.00 | 0.00 | 0.00 | 0.00 | 0.00 | 0.00 | 0.00 | 2.230 | 0.000 | 0.00 | 14.5 |
| 2.6 | 5.18 | 4.99 | 4.93 | 0.00 | 0.00 | 0.00 | 0.00 | 0.00 | 0.00 | 0.00 | 0.00 | 0.00 | 2.243 | 0.000 | 0.00 | 14.7 |
| 2.7 | 5.24 | 5.05 | 4.99 | 0.00 | 0.00 | 0.00 | 0.00 | 0.00 | 0.00 | 0.00 | 0.00 | 0.00 | 2.257 | 0.000 | 0.00 | 14.9 |
| 2.8 | 5.32 | 5.12 | 5.05 | 0.00 | 0.00 | 0.00 | 0.00 | 0.00 | 0.00 | 0.00 | 0.00 | 0.00 | 2.273 | 0.000 | 0.00 | 15.1 |
| 2.9 | 5.40 | 5.20 | 5.13 | 0.00 | 0.00 | 0.00 | 0.00 | 0.00 | 0.00 | 0.00 | 0.00 | 0.00 | 2.290 | 0.000 | 0.00 | 15.4 |
| 3.0 | 5.49 | 5.29 | 5.20 | 0.00 | 0.00 | 0.00 | 0.00 | 0.00 | 0.00 | 0.00 | 0.00 | 0.00 | 2.308 | 0.000 | 0.00 | 15.6 |
| 3.1 | 5.60 | 5.39 | 5.29 | 0.00 | 0.00 | 0.00 | 0.00 | 0.00 | 0.00 | 0.00 | 0.00 | 0.00 | 2.329 | 0.000 | 0.00 | 15.9 |
| 3.2 | 5.72 | 5.50 | 5.39 | 0.00 | 0.00 | 0.00 | 0.00 | 0.00 | 0.00 | 0.00 | 0.00 | 0.00 | 2.353 | 0.000 | 0.00 | 16.3 |
| 3.3 | 5.88 | 5.64 | 5.50 | 0.00 | 0.00 | 0.00 | 0.02 | 0.00 | 0.00 | 0.00 | 0.00 | 0.00 | 2.382 | 0.001 | 0.04 | 16.7 |
| 3.4 | 6.03 | 5.82 | 5.64 | 0.00 | 0.00 | 0.00 | 0.07 | 0.03 | 0.00 | 0.00 | -0.01 | 0.00 | 2.414 | 0.007 | 0.26 | 17.2 |
| 3.5 | 6.19 | 6.00 | 5.81 | 0.00 | 0.00 | 0.01 | 0.14 | 0.11 | 0.01 | 0.00 | -0.01 | 0.01 | 2.449 | 0.018 | 0.64 | 17.7 |
| 3.6 | 6.33 | 6.18 | 6.01 | 0.00 | 0.00 | 0.00 | 0.24 | 0.23 | 0.08 | 0.00 | -0.01 | 0.01 | 2.485 | 0.036 | 1.31 | 18.2 |
| 3.7 | 6.46 | 6.33 | 6.19 | 0.00 | 0.01 | 0.00 | 0.34 | 0.38 | 0.17 | 0.00 | -0.01 | 0.01 | 2.516 | 0.059 | 2.22 | 18.6 |
| 3.8 | 6.58 | 6.45 | 6.38 | 0.00 | 0.02 | 0.00 | 0.39 | 0.54 | 0.29 | 0.01 | -0.01 | 0.01 | 2.545 | 0.080 | 3.07 | 19.0 |
| 3.9 | 6.78 | 6.54 | 6.56 | -0.01 | 0.02 | -0.01 | 0.48 | 0.68 | 0.46 | 0.01 | 0.00 | 0.00 | 2.577 | 0.105 | 4.14 | 19.5 |
| 4.0 | 6.99 | 6.64 | 6.71 | -0.01 | 0.01 | 0.00 | 0.58 | 0.85 | 0.65 | 0.00 | 0.01 | 0.00 | 2.607 | 0.133 | 5.40 | 20.0 |
| 4.1 | 7.17 | 6.69 | 6.82 | -0.01 | 0.00 | 0.01 | 0.82 | 0.97 | 0.81 | -0.01 | -0.01 | 0.00 | 2.631 | 0.164 | 6.83 | 20.3 |
| 4.2 | 7.38 | 6.80 | 6.98 | -0.01 | 0.00 | 0.00 | 1.00 | 1.13 | 1.01 | -0.02 | 0.00 | 0.01 | 2.663 | 0.196 | 8.33 | 20.8 |
| 4.3 | 7.43 | 6.90 | 7.13 | 0.01 | 0.01 | 0.00 | 1.22 | 1.25 | 1.24 | -0.02 | -0.01 | 0.01 | 2.684 | 0.230 | 10.02 | 21.2 |
| 4.4 | 7.56 | 7.00 | 7.27 | 0.01 | 0.01 | -0.01 | 1.37 | 1.43 | 1.45 | -0.01 | 0.00 | 0.01 | 2.710 | 0.262 | 11.68 | 21.6 |
| 4.5 | 7.71 | 7.05 | 7.48 | 0.01 | 0.02 | 0.00 | 1.54 | 1.58 | 1.89 | -0.01 | 0.00 | 0.00 | 2.740 | 0.304 | 13.88 | 22.2 |
| 4.6 | 7.86 | 7.16 | 7.35 | 0.01 | 0.01 | 0.00 | 1.75 | 1.67 | 2.22 | -0.01 | 0.00 | 0.02 | 2.752 | 0.341 | 15.91 | 22.5 |
| 4.7 | 8.06 | 7.31 | 7.31 | 0.01 | 0.01 | -0.02 | 1.88 | 1.71 | 2.50 | -0.01 | 0.01 | 0.00 | 2.774 | 0.366 | 17.42 | 22.8 |
| 4.8 | 8.43 | 7.66 | 7.25 | 0.02 | 0.01 | -0.01 | 2.00 | 1.74 | 2.80 | -0.01 | 0.01 | 0.00 | 2.816 | 0.388 | 18.86 | 23.5 |
| 4.9 | 8.94 | 8.23 | 7.09 | 0.02 | 0.00 | -0.01 | 2.44 | 2.28 | 3.04 | 0.00 | 0.01 | -0.01 | 2.879 | 0.449 | 22.31 | 24.5 |
| 5.0 | 9.41 | 8.48 | 6.98 | 0.02 | 0.00 | 0.00 | 3.17 | 2.66 | 3.24 | -0.01 | 0.00 | -0.01 | 2.925 | 0.517 | 26.18 | 25.3 |
| 5.1 | 9.42 | 9.00 | 6.89 | 0.03 | 0.00 | 0.00 | 4.13 | 3.48 | 3.36 | 0.00 | -0.01 | 0.00 | 2.969 | 0.616 | 31.83 | 26.3 |
| 5.2 | 9.26 | 8.64 | 6.79 | 0.04 | 0.01 | 0.00 | 5.08 | 4.47 | 3.52 | 0.02 | 0.01 | 0.00 | 2.961 | 0.735 | 38.76 | 26.9 |
| 5.3 | 9.08 | 8.27 | 6.76 | -0.03 | 0.00 | 0.00 | 5.67 | 5.01 | 3.76 | 0.05 | -0.02 | 0.01 | 2.950 | 0.816 | 43.81 | 27.3 |
| 5.4 | 8.63 | 7.96 | 6.69 | 0.04 | 0.03 | -0.02 | 6.76 | 5.59 | 3.93 | 0.00 | -0.01 | 0.01 | 2.935 | 0.924 | 50.57 | 28.0 |
| 5.5 | 7.69 | 7.70 | 6.68 | 0.03 | 0.03 | -0.01 | 7.18 | 6.01 | 4.10 | -0.01 | 0.00 | -0.01 | 2.890 | 0.998 | 55.61 | 28.2 |
| 5.6 | 7.41 | 7.26 | 6.57 | 0.00 | 0.02 | 0.00 | 7.54 | 6.66 | 4.38 | -0.03 | 0.01 | -0.02 | 2.872 | 1.078 | 61.20 | 28.8 |
| 5.7 | 6.30 | 6.70 | 6.47 | 0.07 | 0.00 | 0.00 | 8.16 | 7.40 | 4.69 | 0.01 | 0.00 | -0.03 | 2.816 | 1.199 | 69.25 | 29.6 |
| 5.8 | 5.35 | 5.30 | 5.91 | -0.01 | 0.00 | 0.05 | 8.47 | 8.63 | 5.08 | 0.13 | 0.04 | 0.08 | 2.716 | 1.361 | 80.04 | 30.6 |
| 5.9 | 4.39 | 4.15 | 6.36 | 0.03 | 0.01 | -0.07 | 7.65 | 7.56 | 4.56 | 0.14 | -0.03 | 0.01 | 2.571 | 1.281 | 76.62 | 29.0 |
| 6.0 | 3.56 | 2.97 | 6.14 | -0.05 | 0.02 | -0.04 | 6.84 | 6.95 | 5.63 | 0.06 | -0.03 | 0.01 | 2.444 | 1.324 | 80.51 | 28.8 |
| 6.1 | 3.36 | 2.95 | 5.35 | -0.09 | 0.08 | 0.07 | 6.63 | 6.05 | 5.46 | -0.04 | -0.02 | -0.04 | 2.353 | 1.285 | 79.48 | 27.4 |
| 6.2 | 3.67 | 3.36 | 4.92 | -0.10 | 0.11 | 0.04 | 6.41 | 5.47 | 4.70 | -0.13 | 0.02 | 0.17 | 2.323 | 1.189 | 74.71 | 25.6 |
| 6.3 | 3.31 | 3.17 | 5.24 | -0.10 | 0.06 | -0.02 | 5.96 | 5.32 | 4.54 | 0.01 | 0.11 | -0.07 | 2.288 | 1.152 | 73.58 | 25.0 |
| 6.4 | 3.70 | 3.09 | 4.92 | -0.06 | -0.02 | -0.03 | 5.85 | 4.80 | 3.93 | -0.08 | 0.06 | -0.04 | 2.251 | 1.080 | 70.05 | 23.6 |
| 6.5 | 3.46 | 3.44 | 5.24 | 0.13 | 0.00 | 0.10 | 5.91 | 4.50 | 4.14 | -0.04 | -0.01 | -0.05 | 2.276 | 1.066 | 70.21 | 23.6 |
| 6.6 | 3.74 | 4.12 | 5.89 | 0.18 | -0.03 | 0.13 | 6.19 | 4.71 | 3.82 | 0.02 | 0.04 | 0.09 | 2.377 | 1.033 | 69.07 | 24.3 |
| 6.7 | 3.88 | 3.59 | 7.25 | 0.11 | -0.04 | -0.05 | 6.70 | 5.50 | 4.07 | 0.28 | -0.05 | 0.02 | 2.472 | 1.097 | 74.51 | 26.4 |
| 6.8 | 2.96 | 3.61 | 7.92 | -0.14 | -0.04 | -0.03 | 6.56 | 4.97 | 4.80 | 0.19 | 0.11 | 0.13 | 2.461 | 1.106 | 76.22 | 26.6 |
| 6.9 | 3.17 | 3.59 | 7.26 | -0.23 | 0.01 | -0.21 | 6.19 | 5.04 | 6.01 | -0.05 | -0.04 | 0.00 | 2.458 | 1.169 | 81.76 | 26.8 |
| 7.0 | 2.93 | 3.74 | 4.73 | -0.08 | 0.00 | 0.05 | 6.04 | 4.99 | 10.72 | -0.05 | 0.02 | -0.14 | 2.448 | 1.481 | 105.05 | 29.6 |
| 7.1 | 2.91 | 3.84 | 6.07 | 0.06 | 0.05 | -0.04 | 6.32 | 5.54 | 7.40 | -0.03 | 0.02 | -0.05 | 2.448 | 1.311 | 94.37 | 28.2 |
| 7.2 | 2.81 | 3.84 | 5.75 | 0.08 | 0.17 | 0.06 | 6.36 | 5.63 | 8.75 | -0.05 | 0.13 | -0.04 | 2.469 | 1.400 | 102.14 | 29.3 |
| 7.3 | 2.60 | 3.65 | 4.80 | 0.07 | 0.00 | 0.03 | 6.83 | 6.24 | 9.90 | -0.08 | 0.14 | 0.09 | 2.468 | 1.551 | 114.77 | 31.4 |
| 7.4 | 1.46 | 3.04 | 2.89 | 0.14 | -0.02 | 0.00 | 6.48 | 6.39 | 10.45 | -0.01 | 0.17 | 0.00 | 2.304 | 1.687 | 126.52 | 32.7 |
| 7.5 | 1.63 | 2.55 | 1.69 | 0.03 | -0.10 | -0.01 | 6.17 | 6.20 | 10.07 | 0.20 | 0.14 | -0.01 | 2.201 | 1.699 | 129.18 | 32.4 |
| 7.6 | 2.33 | 2.59 | 0.75 | 0.00 | -0.12 | 0.07 | 5.68 | 5.62 | 9.69 | 0.04 | 0.03 | 0.01 | 2.138 | 1.637 | 126.09 | 31.1 |
| 7.7 | 2.73 | 3.56 | -0.17 | -0.05 | -0.15 | 0.00 | 6.34 | 6.30 | 8.29 | 0.02 | 0.03 | 0.04 | 2.158 | 1.617 | 126.18 | 32.0 |
| 7.8 | 1.79 | 3.06 | 0.32 | -0.05 | -0.04 | 0.01 | 6.66 | 6.92 | 7.65 | 0.04 | 0.05 | -0.02 | 2.122 | 1.667 | 131.82 | 32.6 |
| 7.9 | 1.68 | 2.32 | -0.26 | -0.06 | -0.08 | 0.02 | 6.97 | 7.37 | 8.01 | 0.08 | -0.10 | -0.01 | 2.098 | 1.776 | 142.18 | 34.4 |
| 8.0 | 1.13 | 1.84 | -0.73 | -0.06 | -0.03 | 0.07 | 7.16 | 7.08 | 5.89 | 0.02 | 0.01 | -0.12 | 1.936 | 1.732 | 140.46 | 34.1 |
| 8.1 | 0.26 | 1.37 | 0.08 | -0.03 | -0.01 | -0.01 | 6.86 | 7.90 | 6.07 | -0.02 | -0.09 | 0.01 | 1.941 | 1.788 | 146.78 | 34.6 |
| 8.2 | -0.20 | 0.04 | 0.51 | 0.01 | 0.01 | 0.03 | 5.85 | 6.96 | 5.89 | -0.05 | 0.00 | -0.03 | 1.782 | 1.749 | 145.38 | 34.0 |
| 8.3 | 0.08 | -0.01 | 0.52 | 0.01 | -0.03 | 0.02 | 5.90 | 6.46 | 6.28 | -0.05 | -0.04 | -0.01 | 1.791 | 1.735 | 145.92 | 33.7 |
| 8.4 | 0.61 | 0.28 | 0.44 | -0.03 | 0.01 | 0.04 | 5.18 | 5.69 | 6.63 | -0.02 | -0.04 | 0.07 | 1.774 | 1.644 | 139.97 | 31.7 |
| 8.5 | 1.03 | 0.57 | -0.58 | -0.02 | -0.03 | -0.02 | 5.81 | 6.07 | 6.63 | -0.11 | -0.02 | 0.05 | 1.805 | 1.709 | 147.19 | 33.1 |
| 8.6 | 0.81 | 0.58 | -0.36 | 0.02 | 0.04 | 0.01 | 6.54 | 5.98 | 6.66 | 0.01 | 0.01 | 0.02 | 1.836 | 1.741 | 151.74 | 33.7 |
| 8.7 | -0.40 | 0.11 | -1.01 | 0.04 | 0.00 | -0.09 | 6.79 | 6.37 | 6.01 | 0.00 | 0.00 | 0.04 | 1.728 | 1.849 | 163.06 | 36.5 |
| 8.8 | -0.80 | -0.53 | -0.93 | 0.01 | 0.04 | -0.04 | 6.74 | 6.25 | 5.95 | 0.00 | 0.00 | -0.03 | 1.674 | 1.886 | 168.21 | 37.5 |
| 8.9 | -1.67 | -1.15 | -1.20 | -0.01 | 0.01 | -0.04 | 6.05 | 5.77 | 5.80 | -0.02 | 0.03 | -0.05 | 1.531 | 1.919 | 173.13 | 39.3 |
| 9.0 | -1.70 | -1.08 | -1.52 | 0.04 | 0.00 | 0.06 | 5.53 | 5.42 | 5.66 | 0.01 | 0.01 | -0.03 | 1.464 | 1.892 | 172.55 | 39.3 |
| 9.1 | -1.89 | -1.30 | -1.83 | 0.00 | 0.00 | -0.01 | 5.01 | 5.14 | 5.52 | 0.00 | 0.03 | 0.00 | 1.380 | 1.892 | 174.52 | 40.3 |
| 9.2 | -1.92 | -1.30 | -1.78 | 0.07 | -0.02 | 0.03 | 4.47 | 4.72 | 5.11 | 0.01 | 0.03 | -0.01 | 1.300 | 1.832 | 170.81 | 39.9 |
| 9.3 | -1.81 | -1.29 | -2.10 | 0.05 | -0.03 | 0.02 | 3.98 | 4.51 | 4.83 | 0.03 | 0.01 | 0.01 | 1.231 | 1.803 | 169.92 | 40.2 |
| 9.4 | -1.46 | -1.06 | -2.17 | 0.02 | -0.04 | 0.00 | 3.73 | 4.12 | 4.53 | 0.04 | -0.02 | 0.00 | 1.194 | 1.729 | 164.71 | 38.7 |
| 9.5 | -1.22 | -0.97 | -2.20 | 0.01 | -0.04 | 0.00 | 3.78 | 4.24 | 4.07 | 0.06 | -0.01 | 0.00 | 1.188 | 1.696 | 163.28 | 38.1 |
| 9.6 | -1.09 | -1.09 | -1.84 | -0.04 | -0.02 | 0.00 | 3.83 | 4.24 | 3.89 | 0.03 | -0.01 | 0.02 | 1.198 | 1.665 | 162.00 | 37.1 |
| 9.7 | -1.20 | -1.17 | -1.96 | -0.03 | -0.01 | -0.02 | 3.65 | 3.76 | 3.55 | 0.03 | -0.01 | 0.01 | 1.115 | 1.639 | 161.14 | 37.8 |
| 9.8 | -1.13 | -1.10 | -1.82 | -0.03 | -0.04 | 0.00 | 3.64 | 3.63 | 3.35 | 0.04 | -0.01 | 0.01 | 1.105 | 1.603 | 159.20 | 37.0 |
| 9.9 | -1.25 | -0.95 | -1.68 | -0.02 | 0.00 | -0.02 | 3.46 | 3.47 | 3.18 | 0.07 | -0.03 | 0.00 | 1.076 | 1.566 | 157.11 | 36.5 |
| 10.0 | -1.08 | -0.69 | -1.60 | -0.05 | -0.02 | 0.00 | 3.36 | 3.40 | 3.14 | 0.04 | 0.01 | 0.01 | 1.086 | 1.518 | 153.85 | 34.9 |
| 10.1 | -0.98 | -0.64 | -1.63 | -0.11 | -0.04 | -0.01 | 3.31 | 3.48 | 2.95 | -0.02 | -0.01 | -0.01 | 1.081 | 1.501 | 153.62 | 34.8 |
| 10.2 | -1.04 | -0.75 | -1.51 | -0.05 | -0.02 | -0.01 | 3.25 | 3.60 | 2.76 | -0.04 | -0.02 | -0.01 | 1.069 | 1.498 | 154.83 | 35.0 |
| 10.3 | -0.86 | -0.77 | -1.39 | -0.03 | -0.02 | -0.02 | 3.29 | 3.67 | 2.74 | -0.05 | -0.04 | -0.02 | 1.091 | 1.482 | 154.73 | 34.1 |
| 10.4 | -0.91 | -0.93 | -1.36 | -0.04 | 0.00 | 0.02 | 3.30 | 3.64 | 2.68 | -0.04 | -0.05 | -0.03 | 1.076 | 1.491 | 157.20 | 34.6 |
| 10.5 | -1.01 | -1.02 | -1.26 | -0.01 | 0.03 | 0.02 | 3.38 | 3.55 | 2.54 | -0.06 | -0.04 | -0.01 | 1.060 | 1.490 | 158.52 | 34.8 |
| 10.6 | -1.06 | -1.09 | -1.17 | 0.00 | 0.04 | 0.02 | 3.29 | 3.48 | 2.62 | -0.06 | -0.02 | 0.02 | 1.052 | 1.488 | 159.84 | 34.7 |
| 10.7 | -1.14 | -1.12 | -1.12 | 0.02 | 0.02 | 0.01 | 3.40 | 3.48 | 2.59 | -0.05 | 0.01 | 0.02 | 1.055 | 1.496 | 162.26 | 34.9 |
| 10.8 | -1.33 | -1.24 | -1.14 | 0.04 | 0.01 | -0.02 | 3.40 | 3.63 | 2.67 | -0.06 | 0.03 | 0.02 | 1.055 | 1.533 | 167.82 | 35.9 |
| 10.9 | -1.44 | -1.46 | -1.17 | 0.04 | -0.01 | -0.02 | 3.23 | 3.46 | 2.55 | -0.05 | 0.01 | 0.00 | 1.003 | 1.537 | 169.78 | 37.1 |
| 11.0 | -1.71 | -1.77 | -1.23 | 0.04 | -0.03 | -0.02 | 3.12 | 3.14 | 2.54 | 0.01 | -0.01 | 0.00 | 0.938 | 1.565 | 174.43 | 39.4 |
| 11.1 | -1.78 | -1.78 | -1.23 | 0.03 | -0.01 | -0.01 | 2.91 | 2.90 | 2.55 | 0.00 | -0.02 | -0.03 | 0.898 | 1.551 | 174.49 | 40.1 |
| 11.2 | -1.86 | -1.84 | -1.45 | 0.03 | 0.00 | 0.01 | 2.74 | 2.65 | 2.37 | 0.02 | -0.02 | -0.01 | 0.833 | 1.552 | 176.15 | 42.2 |
| 11.3 | -1.90 | -1.68 | -1.40 | 0.02 | 0.00 | 0.00 | 2.42 | 2.37 | 2.20 | 0.03 | 0.00 | 0.02 | 0.775 | 1.503 | 172.16 | 42.6 |
| 11.4 | -1.88 | -1.61 | -1.46 | 0.01 | 0.00 | 0.00 | 2.26 | 2.27 | 2.00 | 0.03 | -0.02 | 0.00 | 0.735 | 1.480 | 171.02 | 43.4 |
| 11.5 | -1.75 | -1.59 | -1.30 | -0.03 | 0.01 | 0.00 | 2.00 | 2.16 | 1.86 | 0.02 | -0.01 | 0.00 | 0.702 | 1.428 | 166.46 | 43.1 |
| 11.6 | -1.63 | -1.48 | -1.20 | -0.01 | 0.02 | 0.00 | 1.86 | 2.02 | 1.72 | -0.01 | 0.00 | 0.00 | 0.678 | 1.377 | 161.92 | 42.4 |
| 11.7 | -1.54 | -1.44 | -1.06 | 0.01 | 0.01 | 0.00 | 1.78 | 1.96 | 1.68 | -0.01 | 0.01 | 0.00 | 0.674 | 1.341 | 159.05 | 41.3 |
| 11.8 | -1.45 | -1.37 | -0.98 | 0.01 | 0.00 | 0.01 | 1.72 | 1.86 | 1.68 | 0.01 | 0.01 | 0.00 | 0.669 | 1.309 | 156.57 | 40.5 |
| 11.9 | -1.43 | -1.33 | -0.98 | 0.00 | -0.01 | 0.00 | 1.66 | 1.83 | 1.64 | 0.01 | 0.00 | 0.01 | 0.660 | 1.296 | 156.37 | 40.4 |
| 12.0 | -1.39 | -1.28 | -0.95 | 0.01 | 0.00 | -0.03 | 1.61 | 1.79 | 1.69 | 0.00 | 0.00 | -0.02 | 0.661 | 1.282 | 155.95 | 40.0 |
| 12.1 | -1.38 | -1.38 | -0.88 | 0.00 | -0.01 | 0.00 | 1.51 | 1.65 | 1.72 | 0.00 | -0.02 | -0.01 | 0.638 | 1.272 | 156.00 | 40.8 |
| 12.2 | -1.28 | -1.24 | -0.89 | 0.00 | -0.01 | 0.00 | 1.37 | 1.51 | 1.65 | 0.01 | -0.02 | -0.01 | 0.613 | 1.230 | 152.11 | 40.6 |
| 12.3 | -1.21 | -1.14 | -0.86 | 0.01 | 0.00 | 0.00 | 1.36 | 1.46 | 1.62 | 0.00 | -0.01 | 0.00 | 0.614 | 1.203 | 150.03 | 39.6 |
| 12.4 | -1.11 | -1.10 | -0.85 | 0.01 | 0.01 | -0.01 | 1.27 | 1.42 | 1.60 | 0.01 | -0.01 | -0.01 | 0.606 | 1.178 | 148.03 | 39.2 |
| 12.5 | -1.06 | -1.05 | -0.91 | 0.00 | 0.00 | 0.00 | 1.26 | 1.42 | 1.52 | 0.01 | 0.00 | -0.01 | 0.598 | 1.169 | 148.08 | 39.1 |
| 12.6 | -1.02 | -1.05 | -0.88 | 0.00 | 0.00 | 0.01 | 1.23 | 1.34 | 1.47 | 0.01 | 0.00 | -0.01 | 0.584 | 1.151 | 146.99 | 39.3 |
| 12.7 | -0.99 | -1.02 | -0.87 | 0.00 | 0.00 | 0.00 | 1.19 | 1.26 | 1.45 | 0.00 | -0.01 | 0.00 | 0.573 | 1.135 | 146.04 | 39.3 |
| 12.8 | -0.95 | -0.96 | -0.85 | 0.01 | 0.01 | 0.00 | 1.14 | 1.21 | 1.40 | 0.00 | -0.01 | 0.01 | 0.563 | 1.111 | 144.11 | 39.0 |
| 12.9 | -0.92 | -0.92 | -0.83 | 0.01 | 0.01 | 0.00 | 1.10 | 1.17 | 1.36 | 0.01 | -0.01 | 0.00 | 0.553 | 1.093 | 142.86 | 38.8 |
| 13.0 | -0.82 | -0.83 | -0.83 | 0.01 | 0.01 | 0.00 | 1.04 | 1.14 | 1.29 | 0.01 | 0.00 | 0.00 | 0.545 | 1.060 | 139.67 | 38.0 |
| 13.1 | -0.77 | -0.79 | -0.82 | 0.01 | 0.01 | 0.00 | 1.08 | 1.12 | 1.24 | 0.02 | 0.00 | 0.01 | 0.548 | 1.046 | 138.86 | 37.3 |
| 13.2 | -0.81 | -0.76 | -0.79 | 0.00 | 0.00 | 0.01 | 1.04 | 1.06 | 1.23 | 0.02 | 0.00 | 0.00 | 0.536 | 1.034 | 138.36 | 37.6 |
| 13.5 | -0.64 | -0.65 | -0.72 | -0.01 | 0.00 | 0.00 | 0.91 | 1.02 | 1.07 | 0.01 | 0.00 | 0.00 | 0.518 | 0.968 | 132.39 | 36.1 |
| 14.0 | -0.47 | -0.46 | -0.57 | 0.00 | 0.00 | 0.00 | 0.87 | 0.93 | 1.01 | 0.00 | 0.00 | 0.01 | 0.531 | 0.885 | 125.52 | 32.1 |
| 14.5 | -0.38 | -0.41 | -0.44 | 0.00 | 0.00 | 0.00 | 0.85 | 0.91 | 0.85 | 0.00 | 0.00 | 0.00 | 0.525 | 0.828 | 121.63 | 30.3 |
| 15.0 | -0.38 | -0.42 | -0.43 | -0.01 | 0.00 | 0.00 | 0.75 | 0.82 | 0.76 | 0.01 | 0.00 | 0.00 | 0.484 | 0.804 | 122.18 | 32.0 |
| 15.5 | -0.26 | -0.29 | -0.32 | -0.01 | 0.00 | 0.00 | 0.66 | 0.67 | 0.62 | -0.01 | 0.00 | 0.01 | 0.459 | 0.707 | 111.02 | 30.2 |
| 16.0 | -0.16 | -0.18 | -0.17 | 0.00 | 0.00 | 0.00 | 0.59 | 0.64 | 0.65 | 0.00 | 0.00 | 0.01 | 0.488 | 0.639 | 103.69 | 25.6 |
| 16.5 | -0.11 | -0.13 | -0.13 | 0.00 | 0.00 | 0.00 | 0.61 | 0.63 | 0.60 | 0.00 | 0.00 | 0.00 | 0.499 | 0.612 | 102.39 | 23.9 |
| 17.0 | -0.12 | -0.14 | -0.13 | 0.00 | 0.00 | 0.00 | 0.54 | 0.53 | 0.48 | 0.00 | 0.00 | 0.00 | 0.449 | 0.576 | 99.28 | 26.2 |
| 17.5 | -0.04 | -0.04 | -0.01 | 0.00 | 0.00 | 0.00 | 0.43 | 0.43 | 0.41 | 0.00 | 0.00 | 0.00 | 0.445 | 0.479 | 84.91 | 23.2 |
| 18.0 | 0.03 | 0.05 | 0.04 | 0.00 | 0.00 | 0.00 | 0.40 | 0.43 | 0.47 | 0.00 | 0.00 | 0.00 | 0.485 | 0.446 | 81.40 | 19.4 |
| 18.5 | 0.09 | 0.07 | 0.07 | 0.00 | 0.00 | 0.00 | 0.38 | 0.40 | 0.40 | 0.00 | 0.00 | 0.00 | 0.490 | 0.402 | 75.35 | 17.7 |
| 19.0 | 0.11 | 0.10 | 0.09 | 0.00 | 0.00 | 0.00 | 0.33 | 0.35 | 0.32 | 0.00 | 0.00 | 0.00 | 0.474 | 0.352 | 67.75 | 17.4 |
| 19.5 | 0.18 | 0.16 | 0.17 | 0.00 | 0.00 | 0.00 | 0.29 | 0.30 | 0.29 | 0.00 | 0.00 | 0.00 | 0.506 | 0.291 | 57.43 | 14.0 |
| 20.0 | 0.23 | 0.20 | 0.21 | 0.00 | 0.00 | 0.00 | 0.28 | 0.30 | 0.28 | 0.00 | 0.00 | 0.00 | 0.535 | 0.272 | 55.06 | 11.9 |
| 20.5 | 0.26 | 0.24 | 0.24 | 0.00 | 0.00 | 0.00 | 0.28 | 0.29 | 0.26 | 0.00 | 0.00 | 0.00 | 0.555 | 0.251 | 52.20 | 10.5 |
| 21.0 | 0.26 | 0.26 | 0.28 | 0.00 | 0.00 | 0.00 | 0.27 | 0.26 | 0.22 | 0.00 | 0.00 | 0.00 | 0.561 | 0.224 | 47.61 | 9.7 |
| 21.5 | 0.29 | 0.29 | 0.34 | 0.00 | 0.00 | 0.00 | 0.21 | 0.22 | 0.22 | 0.00 | 0.00 | 0.00 | 0.583 | 0.186 | 40.58 | 8.2 |
| 22.0 | 0.33 | 0.33 | 0.37 | 0.00 | 0.00 | 0.00 | 0.20 | 0.19 | 0.23 | 0.00 | 0.00 | 0.00 | 0.610 | 0.170 | 37.98 | 6.9 |
| 22.5 | 0.35 | 0.35 | 0.35 | 0.00 | 0.00 | 0.00 | 0.18 | 0.18 | 0.23 | 0.00 | 0.00 | 0.00 | 0.612 | 0.161 | 36.76 | 6.7 |
| 23.0 | 0.39 | 0.38 | 0.36 | 0.00 | 0.00 | 0.00 | 0.18 | 0.17 | 0.18 | 0.00 | 0.00 | 0.00 | 0.629 | 0.140 | 32.67 | 5.9 |
| 23.5 | 0.41 | 0.42 | 0.40 | 0.00 | 0.00 | 0.00 | 0.15 | 0.14 | 0.14 | 0.00 | 0.00 | 0.00 | 0.649 | 0.109 | 25.96 | 4.9 |
| 24.0 | 0.45 | 0.45 | 0.45 | 0.00 | 0.00 | 0.00 | 0.14 | 0.15 | 0.13 | 0.00 | 0.00 | 0.00 | 0.679 | 0.104 | 25.21 | 4.0 |
| 24.5 | 0.47 | 0.46 | 0.47 | 0.00 | 0.00 | 0.00 | 0.14 | 0.14 | 0.13 | 0.00 | 0.00 | 0.00 | 0.691 | 0.101 | 25.12 | 3.7 |
| 25.0 | 0.48 | 0.48 | 0.48 | 0.00 | 0.00 | 0.00 | 0.15 | 0.15 | 0.12 | 0.00 | 0.00 | 0.00 | 0.700 | 0.099 | 24.98 | 3.4 |

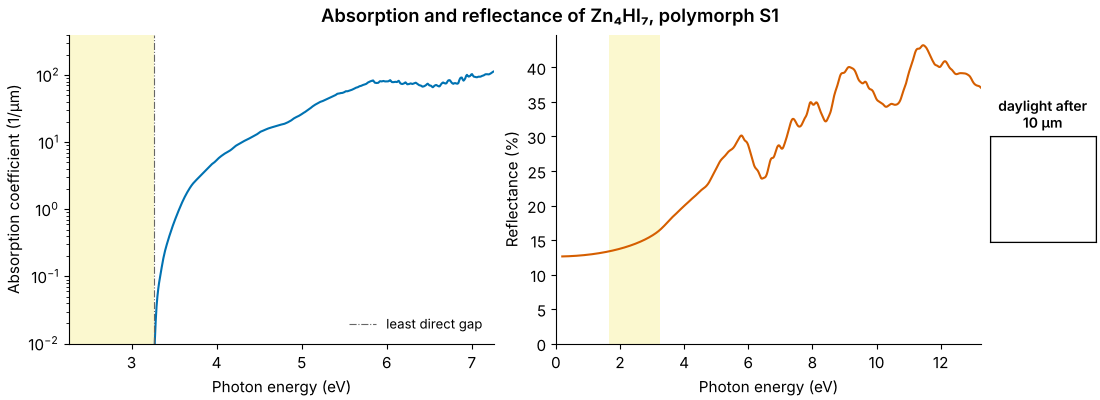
The absorption coefficient of the mean permittivity (left), and the reflectance face on as a mean over polarisations, smoothed by 0.05 eV (middle), moved up by 0.60 eV to HSE06's gap. Yellow marks the visible range. The square is the colour of daylight after 10 µm of the crystal, with no loss to reflection.

Daylight that has passed 10 µm of the crystal has the CIELAB coordinates L* 100, a* 0, b* 0, which is colourless. With no shift it has L* 100, a* -17, b* 38, which is yellow-green. Daylight and the eye are the CIE's standards, D65 and the observer of 1931. Excitons, which are left out, absorb below the gap, and so could colour it.

These are the most prominent peaks of the mean ε₂ between bands below 13 eV, after smoothing by 0.1 eV. The shares are those of the transitions within 0.25 eV of each, by the shells on which they start and end.

| Energy (eV) | ε₂ | Largest shares |
| --- | --- | --- |
| 5.80 | 6.89 | I p → Zn s 39% and I p → I p 25% |
| 7.36 | 7.63 | I p → Zn p 24%, I p → I p 21% and I p → I d 18% |

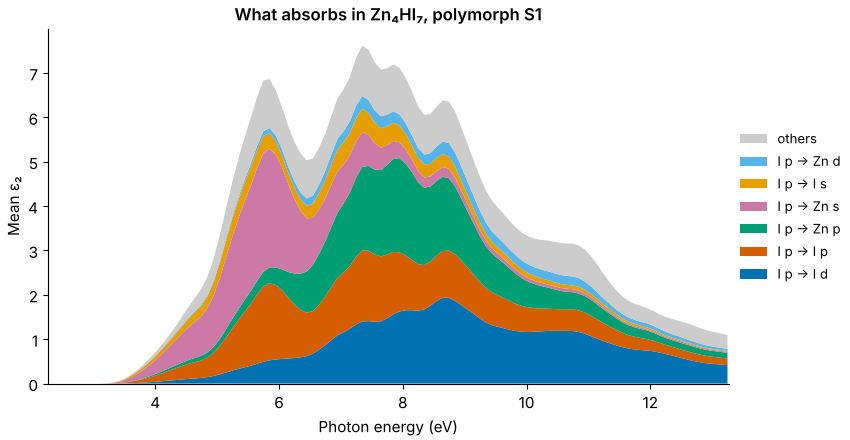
The mean ε₂, moved up by 0.60 eV to HSE06's gap, smoothed by 0.1 eV and split by the shells on which its transitions start and end. The shares are those at the coarser mesh's points, by the states' weights in the atoms' spheres.

#### Energy loss and films

A fast electron loses energy in proportion to −Im(1/ε), which peaks at a plasmon, where ε₁ passes through zero. A peak at which ε₁ stays far from zero comes from transitions between bands, and the main plasmon can lie above the range shown. Local fields, which are left out, move such peaks, and transitions above 30 eV count here only by their static part.

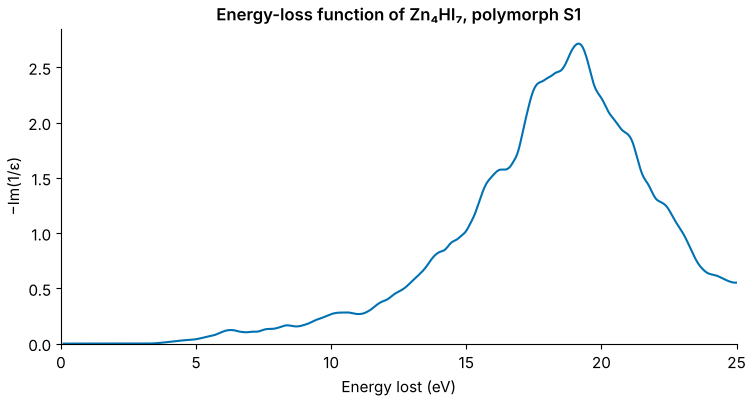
The loss function of the mean permittivity, as fast electrons would see it at small angles, moved up by 0.60 eV to HSE06's gap, smoothed by 0.1 eV.

| Peak (eV) | −Im(1/ε) | ε₁ there | ε₂ there |
| --- | --- | --- | --- |
| 19.16 | 2.71 | 0.12 | 0.33 |

A free-standing film of thickness d passes the share |(1 − r²) e^(iδ) / (1 − r² e^(2iδ))|² of the light, with r = (√ε − 1)/(√ε + 1) and δ = 2π √ε d/λ. The table gives it in %, for the mean permittivity.

| Wavelength (nm) | 50 nm | 200 nm | 1000 nm |
| --- | --- | --- | --- |
| 193 | 2.5 | 0.0 | 0.0 |
| 248 | 15.9 | 0.3 | 0.0 |
| 355 | 57.1 | 59.7 | 38.3 |
| 405 | 54.2 | 64.0 | 53.2 |
| 486 | 55.9 | 84.5 | 77.8 |
| 589 | 61.2 | 57.2 | 58.5 |
| 656 | 64.9 | 65.6 | 60.9 |
| 1064 | 80.9 | 80.7 | 100.0 |
| 1550 | 89.6 | 60.3 | 72.1 |
| 2500 | 95.6 | 66.4 | 68.3 |

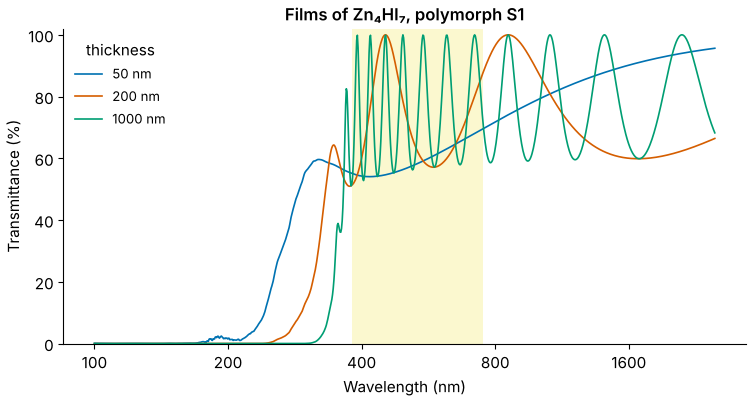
The transmittance of free-standing films of fine grains, with their interference fringes, moved up by 0.60 eV to HSE06's gap. Yellow marks the visible range.

#### Refractive index

Under the gap the principal indices are the roots of the tensor's eigenvalues, and the birefringence is the greatest less the least. The lattice's part, which lowers the index in the infrared, is left out.

| Wavelength (nm) | Least | Middle | Greatest | Mean | Birefringence |
| --- | --- | --- | --- | --- | --- |
| 405 | 2.293 | 2.312 | 2.357 | 2.321 | 0.064 |
| 486 | 2.214 | 2.227 | 2.268 | 2.236 | 0.054 |
| 589 | 2.167 | 2.178 | 2.217 | 2.187 | 0.050 |
| 656 | 2.150 | 2.159 | 2.198 | 2.169 | 0.048 |
| 1064 | 2.108 | 2.116 | 2.153 | 2.126 | 0.045 |
| 1550 | 2.096 | 2.103 | 2.139 | 2.113 | 0.044 |
| 2500 | 2.089 | 2.096 | 2.132 | 2.106 | 0.043 |
| 5000 | 2.086 | 2.093 | 2.129 | 2.103 | 0.043 |

The Abbe number is (n₅₈₉ − 1)/(n₄₈₆ − n₆₅₆) = 1.1873/0.06756 = 18. Infrared phonons and excitons, which are missing, would both lower it.

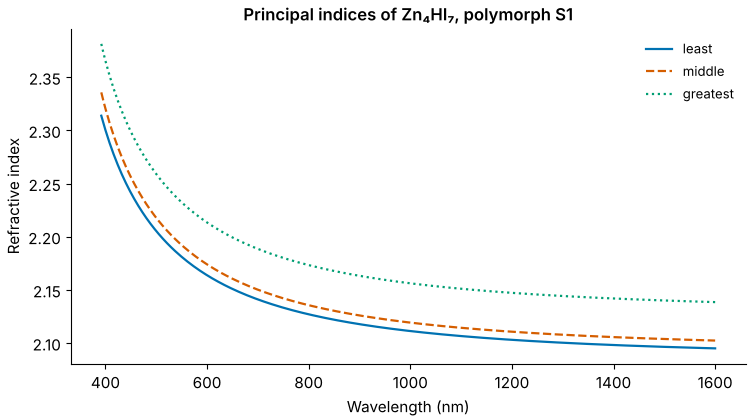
The three principal refractive indices where the crystal doesn't absorb by direct transitions, moved up by 0.60 eV to HSE06's gap. The lattice's part is left out.

Up to 2.45 eV the mean permittivity fits Sellmeier's form n² = 2.1095 + 2.3074 λ²/(λ² − 0.04770), with λ in µm, and misses by 1.5e-04 as a root mean square. From it come the group index, n − λ dn/dλ, and the dispersion of the group velocity, λ³/(2πc²) d²n/dλ². The lattice's part, which turns the dispersion negative in the infrared, is left out.

| Wavelength (nm) | Index | Group index | Dispersion (fs²/mm) |
| --- | --- | --- | --- |
| 589 | 2.187 | 2.382 | 722 |
| 656 | 2.169 | 2.318 | 594 |
| 1064 | 2.126 | 2.176 | 296 |
| 1550 | 2.113 | 2.135 | 190 |
| 2500 | 2.106 | 2.114 | 114 |

#### Excitons

The band structure's run gave the edges' curvatures along x, y and z, as inverse masses in units of the free electron's: 2.446, 0.052, 0.042 for holes and 3.591, 4.451, 0.861 for electrons. Their means are 0.847 and 2.968, so the reduced mass is μ = 1/(0.847 + 2.968) = 0.262. With the electronic permittivity ε = 4.42, the hydrogen model binds an exciton by 13.606 eV × μ/ε² = 183 meV, at a radius of 0.529 Å × ε/μ = 8.9 Å. The model leaves out the masses' anisotropy, and the lattice's own screening, which would lower the binding. kT at 300 K is 25.9 meV.

#### As a solar absorber

A film of thickness d with a mirror behind it absorbs the share 1 − exp(−2αd) of each energy in the standard spectrum AM1.5G (ASTM G173, 1000 W/m²), which gives its short-circuit current J. Its dark current is taken as the emission of a perfect absorber with its gap of 3.2640 eV, without spin–orbit coupling, at 300 K: J₀ = 2πq (kT)³ (x² + 2x + 2) exp(−x)/(h³c²) = 6.51e-49 mA/cm², with q the electron's charge and x the gap over kT. So a weak edge lowers the current, and isn't allowed to raise the open-circuit voltage, V = kT ln(J/J₀ + 1)/q. The efficiency is the greatest power on the diode's curve, J × V × the fill factor, over the sunlight's. All the sunlight above the gap would give 0.9 mA/cm² and 2.5%, which is Shockley and Queisser's limit. Defects, reflection and transport are left out.

| Thickness (nm) | J (mA/cm²) | Share of the light above the gap (%) | V (V) | Fill factor | Efficiency (%) |
| --- | --- | --- | --- | --- | --- |
| 50 | 0.09 | 10 | 2.806 | 0.948 | 0.2 |
| 100 | 0.16 | 18 | 2.821 | 0.948 | 0.4 |
| 200 | 0.27 | 29 | 2.834 | 0.948 | 0.7 |
| 500 | 0.44 | 48 | 2.847 | 0.949 | 1.2 |
| 1000 | 0.56 | 61 | 2.853 | 0.949 | 1.5 |
| 2000 | 0.66 | 72 | 2.858 | 0.949 | 1.8 |
| 5000 | 0.77 | 84 | 2.862 | 0.949 | 2.1 |

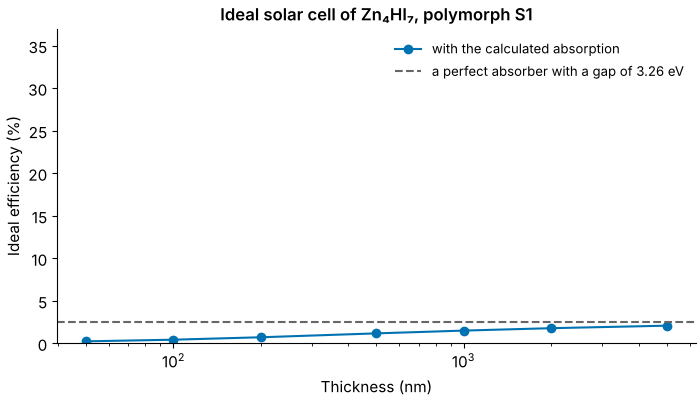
An ideal solar cell's efficiency against the film's thickness, with two passes of the light and a perfect absorber's dark current.

#### Error bars

Each value was found again from the coarser mesh's spectrum, and with the gap raised by its own error bar. Its error bar is the root of the sum of the two changes' squares. That covers the sampling of the Brillouin zone alone. The last column has each value with r²SCAN+rVV10's own gap, and so shows how much it hangs on the functional. Neither covers excitons, local fields or the lattice's motion.

|  | Finer mesh | Coarser mesh | Gap raised by its error bar | ± | With no shift |
| --- | --- | --- | --- | --- | --- |
| Mean electronic permittivity after the shift | 4.417 | 4.485 | 4.411 | 0.069 | 4.728 |
| Least principal permittivity | 4.347 | 4.335 | 4.342 | 0.013 | 4.648 |
| Greatest principal permittivity | 4.527 | 4.647 | 4.521 | 0.120 | 4.853 |
| Mean index at 589 nm | 2.1873 | 2.2066 | 2.1854 | 0.0194 | 2.2937 |
| Birefringence at 589 nm without local fields | 0.0499 | 0.0852 | 0.0498 | 0.0352 | 0.0581 |
| Abbe number | 17.6 | 17.1 | 17.7 | 0.5 | 12.3 |
| Energy at which absorption first reaches 1 per µm (eV) | 3.560 | 3.541 | 3.571 | 0.022 | 2.991 |
| Absorption 0.5 eV above the least direct gap (1/µm) | 2.76 | 3.37 | 2.77 | 0.61 | 2.30 |
| Absorption 1 eV above the least direct gap (1/µm) | 9.42 | 10.57 | 9.45 | 1.15 | 8.03 |
| Ideal solar efficiency of a 500 nm film (%) | 1.18 | 1.25 | 1.13 | 0.09 | 4.89 |
| Ideal solar efficiency of a 2 µm film (%) | 1.79 | 1.84 | 1.73 | 0.08 | 6.92 |
| Solar limit of a perfect absorber with the same gap (%) | 2.48 | 2.48 | 2.40 | 0.08 | 9.43 |
| Reflectance at 589 nm (%) | 13.88 | 14.16 | 13.85 | 0.28 | 15.43 |

The error bar of HSE06's gaps is the 0.0121 eV between its two meshes, and covers the mesh alone.

#### Limits

The shift rests on HSE06. Another hybrid can give another gap, which the error bars don't cover.

Local fields differ between the axes, so they can change the birefringence by far more than its error bar here. A self-consistent response to a field includes them, and this spectrum doesn't.



Further known sources of error: the limited number of empty bands.

## Carrier masses of Zn4HI7 (S1)

The bands are VASP's, in r²SCAN, with a Hubbard U where the polymorph has one.

The values are those of state S1, which stands for the polymorph.

### The bands

The cell, in Å, is the one relaxed in r²SCAN+rVV10, with 24 atoms. Tensors below are in its Cartesian frame, directions in square brackets are the nearest short multiples of its vectors, within 8°, and k-points are fractions of its reciprocal vectors.

```
    4.2161     0.0033     0.0054
    0.0012     4.2781    -0.0004
   -2.0406    -0.0206    43.6323
```

The density was found in r²SCAN without spin–orbit coupling, in VASP, with plane waves to 500 eV on a 6×6×2 mesh. rVV10, which serves the forces, is left out.

VASP printed these iterations, with the energy, its change and the residuals:

```
       N       E                     dE             d eps       ncg     rms          rms(c)
DAV:   1    -0.436106647694E+03   -0.43611E+03   -0.44181E+00 15370   0.120E+01    0.470E+00
DAV:   2    -0.436061097456E+03    0.45550E-01   -0.40159E-01 14690   0.887E+00    0.288E+00
DAV:   3    -0.436060931726E+03    0.16573E-03   -0.85843E-02 15000   0.378E+00    0.515E-01
DAV:   4    -0.436061757397E+03   -0.82567E-03   -0.14041E-02 15140   0.192E+00    0.268E-01
DAV:   5    -0.436061784380E+03   -0.26983E-04   -0.17749E-03 15800   0.459E-01    0.266E-01
DAV:   6    -0.436061783799E+03    0.58092E-06   -0.20912E-04 10110   0.234E-01    0.166E-01
DAV:   7    -0.436061815410E+03   -0.31611E-04   -0.70131E-04 13310   0.406E-01    0.252E-02
DAV:   8    -0.436061813526E+03    0.18844E-05   -0.11769E-04  8930   0.130E-01    0.155E-02
DAV:   9    -0.436061815448E+03   -0.19223E-05   -0.39806E-05  6650   0.483E-02
   1 F= -.43606182E+03 E0= -.43606182E+03  d E =-.121706E-14
```

Transport needs the bands' slopes within a few kT of each edge, which a uniform mesh smooths over where a valley is narrow. So the levels were found on a 10×10×2 mesh, and its spacing was then halved, up to three times, wherever a band bends sharply near an edge. That gave 117 distinct k-points, 104 of them on the uniform mesh. 22 valence and 8 conduction bands come within 1.2 eV of the edges, and BoltzTraP2 fitted each by a Fourier series that reaches 161 Å in real space. The density, the levels and the fit took 1036 s on 60 CPUs (Intel Xeon).

These are the levels in eV that VASP returned at the 87 k-points that come nearest to either edge, with the nearest first. V1 is the highest valence level and C1 the lowest conduction level.

| k | V3 | V2 | V1 | C1 | C2 | C3 |
| --- | --- | --- | --- | --- | --- | --- |
| (0, 0, 0.5) | 1.6971 | 1.7480 | 1.7782 | 4.4822 | 4.6668 | 4.8064 |
| (0, 0, 0.25) | 1.6972 | 1.7483 | 1.7780 | 4.4870 | 4.6473 | 4.8323 |
| (0, 0, 0) | 1.6974 | 1.7486 | 1.7778 | 4.4925 | 4.6304 | 4.8574 |
| (0, 0.05, 0.5) | 1.6642 | 1.7486 | 1.7771 | 4.5694 | 4.7406 | 4.8548 |
| (0, 0.05, 0.25) | 1.6655 | 1.7489 | 1.7770 | 4.5750 | 4.7163 | 4.8876 |
| (0, 0.05, −0.25) | 1.6664 | 1.7489 | 1.7769 | 4.5752 | 4.7157 | 4.8884 |
| (0, 0.05, 0) | 1.6676 | 1.7492 | 1.7768 | 4.5820 | 4.6957 | 4.9206 |
| (0, 0.1, 0.5) | 1.6441 | 1.7484 | 1.7735 | 4.7736 | 4.8890 | 4.9729 |
| (0, 0.1, 0) | 1.6320 | 1.7488 | 1.7732 | 4.7950 | 4.8337 | 5.0561 |
| (0, 0.2, 0.5) | 1.6183 | 1.7384 | 1.7545 | 4.9004 | 5.1197 | 5.2174 |
| (0, 0.2, 0) | 1.6177 | 1.7388 | 1.7542 | 4.9007 | 5.1147 | 5.2324 |
| (0.05, 0, 0.25) | 1.6962 | 1.7163 | 1.7384 | 4.5566 | 4.7100 | 4.8745 |
| (0.05, 0.05, 0.25) | 1.6592 | 1.7215 | 1.7384 | 4.6472 | 4.7850 | 4.9350 |
| (0.05, 0.05, 0) | 1.6622 | 1.7212 | 1.7381 | 4.6522 | 4.7684 | 4.9605 |
| (0.05, 0, 0) | 1.6962 | 1.7192 | 1.7376 | 4.5603 | 4.6973 | 4.8928 |
| (0.05, 0.05, 0.5) | 1.6601 | 1.7231 | 1.7369 | 4.6440 | 4.7988 | 4.9162 |
| (0.05, 0.05, −0.25) | 1.6628 | 1.7228 | 1.7367 | 4.6485 | 4.7800 | 4.9424 |
| (0.05, 0, 0.5) | 1.6962 | 1.7187 | 1.7360 | 4.5541 | 4.7203 | 4.8607 |
| (0.05, 0, −0.25) | 1.6962 | 1.7222 | 1.7347 | 4.5576 | 4.7065 | 4.8795 |
| (0, 0.3, 0) | 1.6025 | 1.7079 | 1.7123 | 4.9619 | 5.0834 | 5.2119 |
| (0, 0.3, 0.5) | 1.6026 | 1.7079 | 1.7123 | 4.9578 | 5.1133 | 5.1636 |
| (0.1, 0, 0) | 1.6354 | 1.6682 | 1.6949 | 4.7165 | 4.8432 | 4.9743 |
| (0.1, 0, 0.5) | 1.6305 | 1.6747 | 1.6949 | 4.7167 | 4.8434 | 4.9732 |
| (0.2, 0, 0) | 1.5822 | 1.6208 | 1.6816 | 4.9856 | 5.0168 | 5.1615 |
| (0.2, 0, 0.5) | 1.5823 | 1.6211 | 1.6815 | 4.9847 | 5.0185 | 5.1580 |
| (0.1, −0.1, 0) | 1.6169 | 1.6561 | 1.6759 | 5.0594 | 5.1324 | 5.2437 |
| (0.1, 0.1, 0) | 1.6180 | 1.6591 | 1.6743 | 5.0588 | 5.1322 | 5.2431 |
| (0.1, −0.1, 0.5) | 1.6262 | 1.6619 | 1.6702 | 5.0557 | 5.1497 | 5.2167 |
| (0.1, 0.1, 0.5) | 1.6234 | 1.6645 | 1.6685 | 5.0552 | 5.1492 | 5.2167 |
| (0.1, −0.2, 0.5) | 1.5772 | 1.6144 | 1.6548 | 5.3134 | 5.4726 | 5.5181 |
| (0.1, 0.2, 0.5) | 1.5774 | 1.6136 | 1.6540 | 5.3141 | 5.4718 | 5.5184 |
| (0.1, −0.2, 0) | 1.5633 | 1.6221 | 1.6524 | 5.3138 | 5.4644 | 5.5374 |
| (0.1, 0.2, 0) | 1.5657 | 1.6216 | 1.6511 | 5.3144 | 5.4642 | 5.5365 |
| (0, 0.4, 0) | 1.5946 | 1.6436 | 1.6506 | 4.9829 | 5.1015 | 5.1987 |
| (0, 0.4, 0.5) | 1.5946 | 1.6436 | 1.6506 | 4.9833 | 5.1052 | 5.1785 |
| (0.3, 0, 0) | 1.5766 | 1.5991 | 1.6480 | 4.9570 | 5.0329 | 5.1770 |
| (0.3, 0, 0.5) | 1.5762 | 1.5994 | 1.6479 | 4.9591 | 5.0280 | 5.1869 |
| (0.2, −0.1, 0) | 1.5267 | 1.5845 | 1.6072 | 5.3590 | 5.3891 | 5.4862 |
| (0.2, 0.1, 0.5) | 1.5255 | 1.5853 | 1.6061 | 5.3573 | 5.3910 | 5.4800 |
| (0.2, −0.1, 0.5) | 1.5246 | 1.5876 | 1.6061 | 5.3580 | 5.3916 | 5.4806 |
| (0.2, 0.1, 0) | 1.5240 | 1.5858 | 1.6057 | 5.3584 | 5.3885 | 5.4853 |
| (0, 0.5, 0) | 1.5781 | 1.5890 | 1.5927 | 5.0047 | 5.0105 | 5.2726 |
| (0, 0.5, 0.5) | 1.5781 | 1.5890 | 1.5927 | 5.0047 | 5.0106 | 5.2724 |
| (0.4, 0, 0) | 1.5381 | 1.5585 | 1.5866 | 4.8580 | 4.9747 | 5.0832 |
| (0.4, 0, 0.5) | 1.5381 | 1.5585 | 1.5866 | 4.8572 | 4.9777 | 5.0797 |
| (0.1, −0.3, 0) | 1.4812 | 1.5590 | 1.5845 | 5.3566 | 5.4199 | 5.5146 |
| (0.1, −0.3, 0.5) | 1.4837 | 1.5584 | 1.5845 | 5.3518 | 5.4427 | 5.4845 |
| (0.1, 0.3, 0) | 1.4813 | 1.5583 | 1.5842 | 5.3578 | 5.4195 | 5.5143 |
| (0.1, 0.3, 0.5) | 1.4834 | 1.5577 | 1.5842 | 5.3528 | 5.4433 | 5.4834 |
| (0.3, −0.1, 0) | 1.4636 | 1.5101 | 1.5350 | 5.3085 | 5.3911 | 5.4825 |
| (0.3, −0.1, 0.5) | 1.4635 | 1.5105 | 1.5347 | 5.3101 | 5.3846 | 5.5001 |
| (0.3, 0.1, 0.5) | 1.4631 | 1.5090 | 1.5345 | 5.3098 | 5.3846 | 5.4985 |
| (0.3, 0.1, 0) | 1.4622 | 1.5102 | 1.5340 | 5.3083 | 5.3905 | 5.4825 |
| (0.5, 0, 0) | 1.5110 | 1.5217 | 1.5257 | 4.8603 | 4.8761 | 5.1262 |
| (0.5, 0, 0.5) | 1.5110 | 1.5217 | 1.5257 | 4.8620 | 4.8742 | 5.1261 |
| (0.2, −0.2, 0) | 1.4125 | 1.4507 | 1.5205 | 5.8660 | 5.9073 | 5.9605 |
| (0.2, −0.2, 0.5) | 1.4145 | 1.4503 | 1.5202 | 5.8660 | 5.9067 | 5.9665 |
| (0.2, 0.2, 0.5) | 1.4107 | 1.4485 | 1.5181 | 5.8659 | 5.9064 | 5.9636 |
| (0.2, 0.2, 0) | 1.4115 | 1.4523 | 1.5176 | 5.8660 | 5.9066 | 5.9589 |
| (0.1, −0.4, 0) | 1.4507 | 1.4940 | 1.5037 | 5.3147 | 5.4325 | 5.4969 |
| (0.1, −0.4, 0.5) | 1.4488 | 1.4941 | 1.5037 | 5.3143 | 5.4397 | 5.4828 |
| (0.1, 0.4, 0) | 1.4505 | 1.4935 | 1.5036 | 5.3149 | 5.4330 | 5.4974 |
| (0.1, 0.4, 0.5) | 1.4486 | 1.4936 | 1.5035 | 5.3146 | 5.4399 | 5.4840 |
| (0.4, −0.1, 0) | 1.4095 | 1.4204 | 1.4567 | 5.2078 | 5.2779 | 5.4032 |
| (0.4, −0.1, 0.5) | 1.4107 | 1.4200 | 1.4567 | 5.2074 | 5.2788 | 5.4021 |
| (0.4, 0.1, 0) | 1.4102 | 1.4187 | 1.4560 | 5.2079 | 5.2777 | 5.4025 |
| (0.4, 0.1, 0.5) | 1.4089 | 1.4192 | 1.4560 | 5.2075 | 5.2788 | 5.4013 |
| (0.1, 0.5, 0) | 1.4229 | 1.4433 | 1.4441 | 5.3282 | 5.3337 | 5.5663 |
| (0.1, 0.5, 0.5) | 1.4229 | 1.4433 | 1.4441 | 5.3282 | 5.3337 | 5.5663 |
| (0.5, 0.1, 0) | 1.3707 | 1.3929 | 1.3952 | 5.1879 | 5.1987 | 5.4177 |
| (0.5, 0.1, 0.5) | 1.3707 | 1.3929 | 1.3952 | 5.1884 | 5.1981 | 5.4177 |
| (0.2, −0.3, 0.5) | 1.2835 | 1.2908 | 1.3655 | 5.8471 | 5.8705 | 6.0176 |
| (0.2, −0.3, 0) | 1.2861 | 1.2904 | 1.3649 | 5.8471 | 5.8705 | 6.0173 |
| (0.2, 0.3, 0.5) | 1.2770 | 1.2905 | 1.3637 | 5.8474 | 5.8703 | 6.0137 |
| (0.2, 0.3, 0) | 1.2789 | 1.2899 | 1.3633 | 5.8472 | 5.8705 | 6.0134 |
| (0.3, −0.2, 0.5) | 1.2735 | 1.2856 | 1.3520 | 5.7927 | 5.9016 | 5.9250 |
| (0.3, −0.2, 0) | 1.2727 | 1.2882 | 1.3516 | 5.7926 | 5.9047 | 5.9204 |
| (0.3, 0.2, 0.5) | 1.2686 | 1.2847 | 1.3487 | 5.7929 | 5.9017 | 5.9235 |
| (0.3, 0.2, 0) | 1.2704 | 1.2833 | 1.3486 | 5.7929 | 5.9027 | 5.9215 |
| (0.2, −0.4, 0.5) | 1.1617 | 1.2061 | 1.2260 | 5.8163 | 5.8353 | 5.9094 |
| (0.2, −0.4, 0) | 1.1650 | 1.2061 | 1.2259 | 5.8183 | 5.8323 | 5.9116 |
| (0.2, 0.4, 0) | 1.1639 | 1.2038 | 1.2252 | 5.8182 | 5.8333 | 5.9106 |
| (0.2, 0.4, 0.5) | 1.1598 | 1.2045 | 1.2251 | 5.8171 | 5.8351 | 5.9085 |
| (0.4, −0.2, 0.5) | 1.1483 | 1.1890 | 1.2130 | 5.7405 | 5.7880 | 5.8482 |
| (0.4, −0.2, 0) | 1.1459 | 1.1898 | 1.2128 | 5.7403 | 5.7895 | 5.8381 |
| (0.4, 0.2, 0) | 1.1453 | 1.1878 | 1.2110 | 5.7408 | 5.7890 | 5.8391 |
| (0.4, 0.2, 0.5) | 1.1430 | 1.1885 | 1.2109 | 5.7410 | 5.7880 | 5.8449 |

BoltzTraP2 returned 1.7782 eV for the valence band's top and 4.4824 eV for the conduction band's bottom. Their difference is a gap of 2.704 eV, against 2.667 eV in the run that relaxed the cell, which had rVV10 and other settings. A semilocal gap is too narrow, and a hybrid functional widens it by mixing in exact exchange. In separate runs in our DFT code, the dielectric-dependent hybrid of r²SCAN made this state's gap 1.491 eV wider than r²SCAN did, so for transport the two sides were moved that much further apart. That matters only for carriers that heat excites across it, and leaves the masses as they are.

A series can swing between its points, so 28 further k-points beside the edges were calculated and kept out of the fit:

| k | V1 calculated | V1 fitted | C1 calculated | C1 fitted |
| --- | --- | --- | --- | --- |
| (0.003, −0.007, −0.022) | 1.7776 | 1.7776 | 4.4947 | 4.4944 |
| (−0.016, −0.005, 0.056) | 1.7734 | 1.7722 | 4.5004 | 4.4997 |
| (−0.01, 0.019, −0.141) | 1.7759 | 1.7760 | 4.5067 | 4.5062 |
| (−0.041, 0.035, 0.114) | 1.7495 | 1.7496 | 4.5849 | 4.5899 |
| (0.003, −0.007, 0.479) | 1.7780 | 1.7780 | 4.4843 | 4.4843 |
| (−0.016, −0.005, −0.444) | 1.7728 | 1.7727 | 4.4909 | 4.4907 |
| (−0.01, 0.019, 0.359) | 1.7761 | 1.7756 | 4.5003 | 4.5004 |
| (−0.041, 0.035, −0.387) | 1.7482 | 1.7501 | 4.5779 | 4.5852 |
| (0.003, 0.093, −0.022) | 1.7737 | 1.7738 | 4.7619 | 4.7668 |
| (−0.016, 0.095, 0.056) | 1.7696 | 1.7701 | 4.7780 | 4.7818 |
| (−0.01, 0.119, −0.141) | 1.7694 | 1.7693 | 4.8698 | 4.8525 |
| (−0.041, 0.135, 0.114) | 1.7425 | 1.7445 | 4.9696 | 4.9403 |
| (0.003, 0.093, 0.479) | 1.7741 | 1.7741 | 4.7426 | 4.7459 |
| (−0.016, 0.095, −0.444) | 1.7696 | 1.7703 | 4.7598 | 4.7652 |
| (−0.01, 0.119, 0.359) | 1.7695 | 1.7693 | 4.8579 | 4.8438 |
| (−0.041, 0.135, −0.387) | 1.7429 | 1.7443 | 4.9658 | 4.9367 |
| (0.003, 0.193, −0.022) | 1.7560 | 1.7560 | 4.9020 | 4.9011 |
| (−0.016, 0.195, 0.056) | 1.7515 | 1.7523 | 4.9129 | 4.9131 |
| (−0.01, 0.219, −0.141) | 1.7467 | 1.7468 | 4.9055 | 4.9095 |
| (−0.041, 0.235, 0.114) | 1.7153 | 1.7195 | 4.9823 | 4.9967 |
| (0.103, −0.007, −0.022) | 1.6943 | 1.6934 | 4.7285 | 4.7299 |
| (0.084, −0.005, 0.056) | 1.6969 | 1.7049 | 4.6644 | 4.6643 |
| (0.09, 0.019, −0.141) | 1.6931 | 1.6985 | 4.6981 | 4.6979 |
| (0.059, 0.035, 0.114) | 1.7273 | 1.7278 | 4.6310 | 4.6299 |
| (0.103, −0.007, 0.479) | 1.6944 | 1.6935 | 4.7288 | 4.7302 |
| (0.084, −0.005, −0.444) | 1.6988 | 1.7038 | 4.6632 | 4.6634 |
| (0.09, 0.019, 0.359) | 1.6943 | 1.6991 | 4.6973 | 4.6966 |
| (0.059, 0.035, −0.387) | 1.7249 | 1.7254 | 4.6274 | 4.6260 |

Over all the bands, weighted by how near each level is to its edge, the root mean square miss is 3.9 meV. The series doesn't overshoot the calculated edges.

### Valleys and band edges

A valley is a minimum of a band's distance from the gap. Minima with a barrier of under 15 meV between them count as one valley, which is placed at a point of symmetry if it holds one, and its depth is that of its lowest point. These lie within 0.3 eV of their edge. Copies are those that symmetry makes, less any that are joined in that way, and more copies or bands hold more carriers at the same energy.

| Carriers | k | Depth (eV) | Copies | Bands |
| --- | --- | --- | --- | --- |
| holes | (0, 0, 0.5) | 0.000 | 1 | 1 |
| holes | (0, 0, 0) | 0.029 | 1 | 1 |
| holes | (0, 0, 0) | 0.078 | 1 | 1 |
| holes | (0, 0, 0.5) | 0.146 | 1 | 1 |
| holes | (0, 0, 0.5) | 0.174 | 1 | 1 |
| holes | (0, 0, 0.5) | 0.191 | 1 | 1 |
| holes | (0, 0.5, 0.5) | 0.217 | 1 | 2 |
| holes | (0, 0, 0.5) | 0.238 | 1 | 1 |
| holes | (−0.345, 0, −0.458) | 0.244 | 2 | 1 |
| holes | (0.5, 0, 0) | 0.261 | 1 | 1 |
| electrons | (0, 0, 0.5) | 0.000 | 1 | 1 |
| electrons | (0, 0, 0) | 0.148 | 1 | 1 |

The highest valence band is 1.04 eV wide among the calculated points, and the lowest conduction band 1.38 eV.

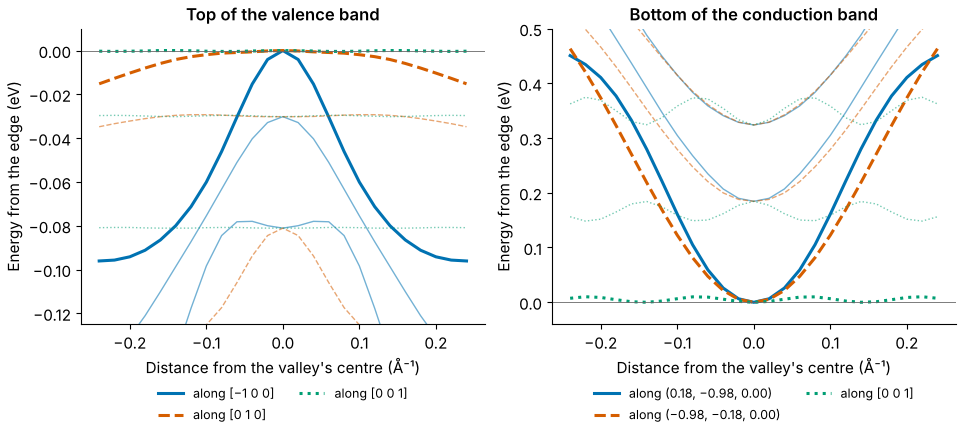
The interpolated bands of Zn4HI7 (S1) near each edge, in r²SCAN, along the three principal axes of that side's conductivity. Thick lines are the band at the edge, and thin ones any of the next three that come into view. The two panels have their own scales.

The band at the holes' edge, in eV from that edge, through k = (0, 0, 0.5):

| Distance (Å⁻¹) | Along [−1 0 0] | Along [0 1 0] | Along [0 0 1] |
| --- | --- | --- | --- |
| −0.24 | −0.0961 | −0.0152 | −0.0003 |
| −0.22 | −0.0957 | −0.0127 | −0.0004 |
| −0.20 | −0.0942 | −0.0103 | −0.0003 |
| −0.18 | −0.0912 | −0.0080 | −0.0002 |
| −0.16 | −0.0865 | −0.0059 | 0.0000 |
| −0.14 | −0.0800 | −0.0041 | 0.0000 |
| −0.12 | −0.0713 | −0.0028 | −0.0001 |
| −0.10 | −0.0601 | −0.0019 | −0.0003 |
| −0.08 | −0.0461 | −0.0012 | −0.0004 |
| −0.06 | −0.0304 | −0.0009 | −0.0004 |
| −0.04 | −0.0153 | −0.0006 | −0.0002 |
| −0.02 | −0.0041 | −0.0002 | −0.0001 |
| 0.00 | 0.0000 | 0.0000 | 0.0000 |
| 0.02 | −0.0041 | −0.0002 | −0.0001 |
| 0.04 | −0.0153 | −0.0006 | −0.0002 |
| 0.06 | −0.0304 | −0.0009 | −0.0004 |
| 0.08 | −0.0461 | −0.0012 | −0.0004 |
| 0.10 | −0.0601 | −0.0019 | −0.0003 |
| 0.12 | −0.0713 | −0.0028 | −0.0001 |
| 0.14 | −0.0800 | −0.0041 | 0.0000 |
| 0.16 | −0.0865 | −0.0059 | 0.0000 |
| 0.18 | −0.0912 | −0.0080 | −0.0002 |
| 0.20 | −0.0942 | −0.0103 | −0.0003 |
| 0.22 | −0.0957 | −0.0127 | −0.0004 |
| 0.24 | −0.0961 | −0.0152 | −0.0003 |

Its rise is its mean move away from the gap at ±0.04 Å⁻¹, and a parabola has m/mₑ = 3.81 eV Å² × k² over that rise. These masses are the fitted series' at this one point, and the next section's average over all the warm carriers. A rise that is smaller than the fit's miss of 3.9 meV gives only a rough one.

| Along | Rise (meV) | Mass (mₑ) |
| --- | --- | --- |
| [−1 0 0] | 15.30 | 0.40 |
| [0 1 0] | 0.60 | 10 |
| [0 0 1] | 0.20 | flat |

The band at the electrons' edge, in eV from that edge, through k = (0, 0, 0.5):

| Distance (Å⁻¹) | Along (0.18, −0.98, 0.00) | Along (−0.98, −0.18, 0.00) | Along [0 0 1] |
| --- | --- | --- | --- |
| −0.24 | 0.4507 | 0.4634 | 0.0072 |
| −0.22 | 0.4345 | 0.4207 | 0.0100 |
| −0.20 | 0.4107 | 0.3734 | 0.0087 |
| −0.18 | 0.3770 | 0.3229 | 0.0046 |
| −0.16 | 0.3328 | 0.2708 | 0.0009 |
| −0.14 | 0.2798 | 0.2188 | −0.0001 |
| −0.12 | 0.2211 | 0.1688 | 0.0022 |
| −0.10 | 0.1610 | 0.1225 | 0.0064 |
| −0.08 | 0.1051 | 0.0814 | 0.0098 |
| −0.06 | 0.0591 | 0.0473 | 0.0093 |
| −0.04 | 0.0259 | 0.0215 | 0.0055 |
| −0.02 | 0.0063 | 0.0053 | 0.0015 |
| 0.00 | −0.0002 | −0.0002 | −0.0002 |
| 0.02 | 0.0063 | 0.0053 | 0.0015 |
| 0.04 | 0.0259 | 0.0215 | 0.0055 |
| 0.06 | 0.0591 | 0.0473 | 0.0093 |
| 0.08 | 0.1051 | 0.0814 | 0.0098 |
| 0.10 | 0.1610 | 0.1225 | 0.0064 |
| 0.12 | 0.2211 | 0.1688 | 0.0022 |
| 0.14 | 0.2798 | 0.2188 | −0.0001 |
| 0.16 | 0.3328 | 0.2708 | 0.0009 |
| 0.18 | 0.3770 | 0.3229 | 0.0046 |
| 0.20 | 0.4107 | 0.3734 | 0.0087 |
| 0.22 | 0.4345 | 0.4207 | 0.0100 |
| 0.24 | 0.4507 | 0.4634 | 0.0072 |

Its rises and masses are found in the same way.

| Along | Rise (meV) | Mass (mₑ) |
| --- | --- | --- |
| (0.18, −0.98, 0.00) | 26.10 | 0.23 |
| (−0.98, −0.18, 0.00) | 21.70 | 0.28 |
| [0 0 1] | 5.70 | 1.1 |

### Effective masses

The mass that counts for conduction averages over every valley and band that the carriers occupy. With one time τ between collisions, σ = ne²τ/m, so the calculated σ/τ and n give the tensor 1/m without any knowledge of τ.

For holes at 300 K, BoltzTraP2 returned these densities and conductivities, with σ/τ in 10¹⁶ S/(m s):

| Fermi level into the band (eV) | Holes per cm³ | xx | xy | xz | yy | yz | zz |
| --- | --- | --- | --- | --- | --- | --- | --- |
| −0.230 | 1.44×10¹⁶ | 0.0539 | 0.0002 | 0.0001 | 0.0048 | 0.0000 | 0.0001 |
| −0.210 | 3.12×10¹⁶ | 0.1168 | 0.0004 | 0.0002 | 0.0104 | 0.0000 | 0.0002 |
| −0.190 | 6.77×10¹⁶ | 0.2532 | 0.0009 | 0.0004 | 0.0225 | 0.0000 | 0.0004 |
| −0.170 | 1.47×10¹⁷ | 0.5488 | 0.0019 | 0.0008 | 0.0488 | 0.0000 | 0.0009 |
| −0.150 | 3.18×10¹⁷ | 1.1888 | 0.0040 | 0.0018 | 0.1058 | 0.0001 | 0.0020 |
| −0.130 | 6.88×10¹⁷ | 2.5726 | 0.0087 | 0.0038 | 0.2293 | 0.0001 | 0.0042 |
| −0.110 | 1.49×10¹⁸ | 5.5561 | 0.0187 | 0.0083 | 0.4961 | 0.0003 | 0.0092 |
| −0.090 | 3.20×10¹⁸ | 11.9495 | 0.0401 | 0.0178 | 1.0710 | 0.0007 | 0.0198 |
| −0.070 | 6.85×10¹⁸ | 25.4737 | 0.0849 | 0.0379 | 2.3012 | 0.0015 | 0.0424 |
| −0.050 | 1.45×10¹⁹ | 53.3403 | 0.1758 | 0.0792 | 4.8979 | 0.0031 | 0.0899 |
| −0.030 | 2.97×10¹⁹ | 107.9510 | 0.3492 | 0.1597 | 10.2386 | 0.0064 | 0.1861 |
| −0.010 | 5.84×10¹⁹ | 206.1990 | 0.6524 | 0.3033 | 20.7579 | 0.0125 | 0.3708 |

Between those rows, the 1.0×10¹⁷ holes per cm³ of a net doping of 10¹⁷ have this σ/τ, in the same unit:

```
    0.3743     0.0013     0.0006
    0.0013     0.0333     0.0000
    0.0006     0.0000     0.0006
```

Dividing by ne²/mₑ = 0.2818, also in that unit, gives 1/m in 1/mₑ:

```
    1.328     0.004     0.002
    0.004     0.118     0.000
    0.002     0.000     0.002
```

Its principal masses are 0.75 along [1 0 0], 8.5 along [0 1 0] and over 30 along [0 0 1]. The conductivity mass of grains side by side is their harmonic mean, 2.07 mₑ. The Fermi level lies 0.180 eV from the edge, inside the gap, where one parabolic band of free electrons would hold 2.38×10¹⁶ per cm³. The density-of-states mass is therefore (1.00×10¹⁷/2.38×10¹⁶)^(2/3) = 2.60 mₑ.

With four different tenths of the k-points left out of the fit, though never the two at the edges, the conductivity mass is 2.065, 2.073, 2.072 and 2.073. Its largest change, 0.0060 mₑ, is taken as the error from the sampling.

For electrons at 300 K, BoltzTraP2 returned these densities and conductivities, with σ/τ in 10¹⁶ S/(m s):

| Fermi level into the band (eV) | Electrons per cm³ | xx | xy | xz | yy | yz | zz |
| --- | --- | --- | --- | --- | --- | --- | --- |
| −0.160 | 1.11×10¹⁶ | 0.1058 | −0.0059 | 0.0001 | 0.1363 | 0.0000 | 0.0033 |
| −0.140 | 2.40×10¹⁶ | 0.2291 | −0.0129 | 0.0003 | 0.2953 | 0.0000 | 0.0072 |
| −0.120 | 5.19×10¹⁶ | 0.4955 | −0.0278 | 0.0007 | 0.6386 | −0.0001 | 0.0155 |
| −0.100 | 1.12×10¹⁷ | 1.0688 | −0.0600 | 0.0014 | 1.3779 | −0.0001 | 0.0332 |
| −0.080 | 2.40×10¹⁷ | 2.2925 | −0.1284 | 0.0030 | 2.9571 | −0.0003 | 0.0705 |
| −0.060 | 5.10×10¹⁷ | 4.8603 | −0.2713 | 0.0064 | 6.2760 | −0.0006 | 0.1463 |
| −0.040 | 1.06×10¹⁸ | 10.0668 | −0.5578 | 0.0132 | 13.0275 | −0.0012 | 0.2907 |
| −0.020 | 2.10×10¹⁸ | 19.9735 | −1.0909 | 0.0261 | 25.9565 | −0.0025 | 0.5338 |
| 0.000 | 3.92×10¹⁸ | 36.9740 | −1.9671 | 0.0482 | 48.3999 | −0.0051 | 0.8712 |
| +0.020 | 6.67×10¹⁸ | 62.3789 | −3.1806 | 0.0807 | 82.5638 | −0.0095 | 1.2421 |
| +0.040 | 1.03×10¹⁹ | 95.1972 | −4.5671 | 0.1221 | 127.8460 | −0.0156 | 1.5951 |
| +0.060 | 1.46×10¹⁹ | 132.8570 | −5.8918 | 0.1692 | 181.4080 | −0.0225 | 1.9834 |
| +0.080 | 1.95×10¹⁹ | 173.0400 | −6.9707 | 0.2200 | 240.2350 | −0.0295 | 2.5878 |
| +0.100 | 2.48×10¹⁹ | 214.7710 | −7.7012 | 0.2736 | 302.5210 | −0.0351 | 3.7215 |
| +0.120 | 3.06×10¹⁹ | 258.5460 | −8.0478 | 0.3295 | 368.0230 | −0.0359 | 5.8359 |
| +0.140 | 3.71×10¹⁹ | 306.0150 | −8.0372 | 0.3877 | 437.8750 | −0.0295 | 9.3634 |

Between those rows, the 1.0×10¹⁷ electrons per cm³ of a net doping of 10¹⁷ have this σ/τ, in the same unit:

```
    0.9548    -0.0536     0.0013
   -0.0536     1.2309    -0.0001
    0.0013    -0.0001     0.0297
```

Dividing by ne²/mₑ = 0.2818, also in that unit, gives 1/m in 1/mₑ:

```
    3.388    -0.190     0.004
   -0.190     4.368     0.000
    0.004     0.000     0.105
```

Its principal masses are 0.23 along (−0.18, 0.98, 0.00), 0.30 along (0.98, 0.18, 0.00) and 9.5 along [0 0 1]. The conductivity mass of grains side by side is their harmonic mean, 0.382 mₑ. The Fermi level lies 0.103 eV from the edge, inside the gap, where one parabolic band of free electrons would hold 4.65×10¹⁷ per cm³. The density-of-states mass is therefore (1.00×10¹⁷/4.65×10¹⁷)^(2/3) = 0.359 mₑ.

With four different tenths of the k-points left out of the fit, though never the two at the edges, the conductivity mass is 0.3827, 0.3812, 0.3803 and 0.3815. Its largest change, 0.0013 mₑ, is taken as the error from the sampling. BoltzTraP2's four fits and sums, for both carriers, took 32 s on 4 CPUs (AMD EPYC).

Hotter carriers reach further from the edge, where a band is no longer a parabola and other valleys begin:

| Carriers | T (K) | Lightest | Middle | Heaviest | Conductivity mass | Density-of-states mass |
| --- | --- | --- | --- | --- | --- | --- |
| holes | 300 | 0.753 | 8.47 | over 30 | 2.07 | 2.60 |
| holes | 600 | 1.11 | 4.88 | over 30 | 2.70 | 2.77 |
| holes | 900 | 1.42 | 3.79 | over 30 | 3.08 | 3.02 |
| electrons | 300 | 0.227 | 0.298 | 9.50 | 0.382 | 0.359 |
| electrons | 600 | 0.236 | 0.323 | 12.6 | 0.405 | 0.317 |
| electrons | 900 | 0.263 | 0.363 | 11.8 | 0.452 | 0.321 |

### The undoped crystal

A band holds carriers as N = 2(m kT/2πħ²)^(3/2) levels at its edge would, with m the density-of-states mass above. Heat then excites nᵢ = √(N_c N_v) exp(−E_g/2kT) of each kind. The gap is 2.704 + 1.491 = 4.195 eV, with the correction from the dielectric-dependent hybrid of r²SCAN, and is kept at its value for atoms at rest. Hybrids differ in how much exact exchange they mix in, and so in the gap. In the calculation of this polymorph's optics, HSE06 widens it by 3.264 − 2.667 = 0.597 eV. That would multiply nᵢ at 300 K by exp((1.491 − 0.597) eV/2kT), which is about 3.2×10⁷, and shows how uncertain nᵢ is.

| T (K) | N_c (per cm³) | N_v (per cm³) | E_g/2kT | nᵢ (per cm³) | Fermi level above the valence top (eV) |
| --- | --- | --- | --- | --- | --- |
| 300 | 5.40×10¹⁸ | 1.05×10²⁰ | 81.14 | 1.38×10⁻¹⁶ | 2.136 |
| 600 | 1.27×10¹⁹ | 3.27×10²⁰ | 40.57 | 155 | 2.182 |
| 900 | 2.38×10¹⁹ | 6.85×10²⁰ | 27.05 | 2.29×10⁸ | 2.228 |

### The Hall effect

With one kind of carrier alone, a Hall measurement gives n/r in place of the carriers' density n. With one time between collisions, the factor r is 1 for a single parabolic band, and departs from it where bands are warped or where light and heavy carriers conduct together. The sums were taken on a mesh of 125×125×11. For each carrier, S is the sum of v²(−∂f/∂E) along an axis, in 1/mₑ, and A is that of the slopes times the band's curvature in the plane of two axes, in 1/mₑ². For a field along axis 3, r₃ = A₁₂/(S₁S₂), and likewise for the others. None is given where the carriers would have to move along an axis with a mass over 3, since they would hop. A time that changes with energy would raise r. The fit and these sums took 10 s on 16 CPUs (AMD EPYC).

For electrons, axes 1, 2 and 3 lie along (0.18, −0.98, 0.00), (−0.98, −0.18, 0.00) and [0 0 1].

| T (K) | Per cm³ | S₁ | S₂ | S₃ | A₂₃ | A₁₃ | A₁₂ | r₃ |
| --- | --- | --- | --- | --- | --- | --- | --- | --- |
| 300 | 10¹⁷ | 4.403 | 3.354 | 0.1053 | 0.4067 | 0.4406 | 14.68 | 0.99 |
| 300 | 10¹⁹ | 4.418 | 3.260 | 0.05562 | 0.2229 | 0.2076 | 14.27 | 0.99 |
| 300 | 10²⁰ | 3.378 | 2.538 | 0.1101 | 0.4426 | 0.1620 | 7.555 | 0.88 |
| 600 | 10¹⁷ | 4.223 | 3.102 | 0.07964 | 0.3066 | 0.2552 | 12.88 | 0.98 |
| 600 | 10¹⁹ | 4.150 | 3.015 | 0.07683 | 0.2941 | 0.2159 | 12.22 | 0.98 |
| 600 | 10²⁰ | 3.247 | 2.406 | 0.1079 | 0.4162 | 0.1874 | 6.532 | 0.84 |
| 900 | 10¹⁷ | 3.789 | 2.765 | 0.08482 | 0.3235 | 0.2101 | 9.934 | 0.95 |
| 900 | 10¹⁹ | 3.700 | 2.693 | 0.08612 | 0.3276 | 0.1994 | 9.316 | 0.94 |
| 900 | 10²⁰ | 3.051 | 2.239 | 0.09186 | 0.3499 | 0.1630 | 5.193 | 0.76 |

### Limits

A mass's error bar is its largest change when a tenth of the k-points is left out of the fit. That covers the sampling alone, and not the functional or the model. Along [0 1 0] and [0 0 1] the holes' mass is over 3, so their motion that way would be by hopping, and band transport's values along it aren't to be believed. Along [0 0 1] the electrons' mass is over 3, so their motion that way would be by hopping, and band transport's values along it aren't to be believed. Two of the holes' bands meet within 0.1 eV of the edge. The series rounds such a crossing, which can move the mass by more than its error bar. Spin–orbit coupling is left out of S1, though heavy elements make up much of a band edge in the run that relaxed the cell, so that side's mass is uncertain. No Boltzmann mobility is given. It would need the static permittivity and the elastic constants of this cell from DFT. Whether the crystal can be doped is a question for its defects.

## Thermoelectric transport in Zn4HI7 (S1)

The bands are VASP's, in r²SCAN, with a Hubbard U where the polymorph has one.

The values are those of state S1, which stands for the polymorph. The bands, and any rates of scattering, are those of the calculation of the carriers.

### From the bands alone

The Seebeck coefficient S is the mean entropy that a carrier takes with it, over its charge. It depends on how the time between collisions changes with energy, and not on its size, so with few carriers, all of one kind, the bands nearly settle it. Rigid bands are filled to each doping. Two simple models show how much it hangs on the scattering: one time for all carriers, and a rate in proportion to the density of states, as sound waves give. σ/τ is the conductivity for each second of that one time. A mean S is tr(σS)/tr σ, in which each direction counts by its conductivity, so off-diagonal terms can put it outside the three entries shown. The second model's rate can turn the sign of S, which is that model's doing and no prediction. Where heat excites about as many carriers as the doping gives, electrons and holes cancel in S, which then hangs on the gap and on the ratio of their times.

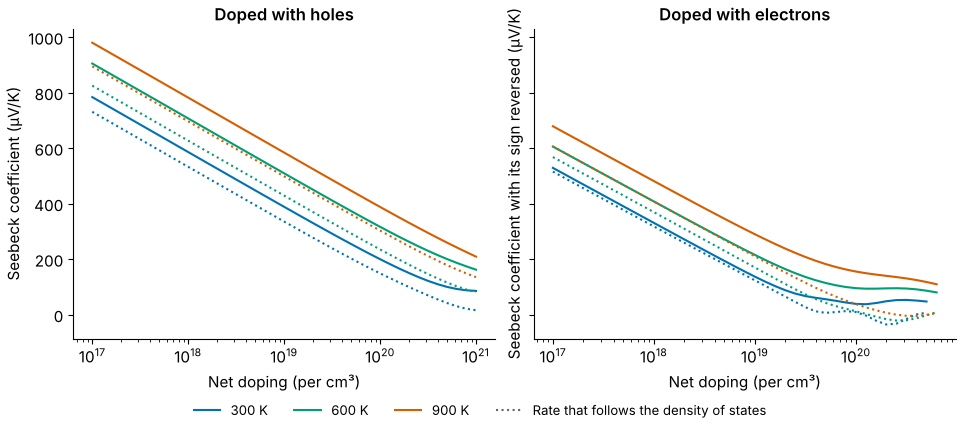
The Seebeck coefficient of Zn4HI7 (S1) from its bands alone, for grains side by side. Solid lines give every carrier the same time between collisions, and dotted ones a rate of scattering in proportion to the density of states.

With holes, BoltzTraP2's sums give the following, with S in μV/K:

| T (K) | Net doping per cm³ | Fermi level into the band (eV) | S xx | S yy | S zz | Mean S | Mean S in the second model | σ/τ (S/(m s)) |
| --- | --- | --- | --- | --- | --- | --- | --- | --- |
| 300 | 10¹⁷ | −0.180 | +775 | +880 | +855 | +784 | +731 | 1.36×10¹⁵ |
| 300 | 3×10¹⁷ | −0.151 | +681 | +786 | +761 | +690 | +636 | 4.08×10¹⁵ |
| 300 | 10¹⁸ | −0.120 | +577 | +683 | +658 | +586 | +533 | 1.36×10¹⁶ |
| 300 | 3×10¹⁸ | −0.092 | +483 | +589 | +564 | +492 | +438 | 4.07×10¹⁶ |
| 300 | 10¹⁹ | −0.060 | +380 | +486 | +462 | +389 | +336 | 1.35×10¹⁷ |
| 300 | 3×10¹⁹ | −0.030 | +287 | +393 | +370 | +296 | +244 | 3.98×10¹⁷ |
| 300 | 10²⁰ | +0.008 | +189 | +295 | +277 | +200 | +149 | 1.26×10¹⁸ |
| 300 | 3×10²⁰ | +0.053 | +111 | +209 | +211 | +125 | +73 | 3.36×10¹⁸ |
| 300 | 10²¹ | +0.127 | +72 | +126 | +145 | +86 | +16 | 8.81×10¹⁸ |
| 600 | 10¹⁷ | −0.418 | +883 | +999 | +1006 | +905 | +825 | 1.04×10¹⁵ |
| 600 | 3×10¹⁷ | −0.362 | +789 | +905 | +912 | +811 | +731 | 3.13×10¹⁵ |
| 600 | 10¹⁸ | −0.299 | +685 | +802 | +809 | +707 | +627 | 1.04×10¹⁶ |
| 600 | 3×10¹⁸ | −0.242 | +591 | +707 | +715 | +613 | +532 | 3.13×10¹⁶ |
| 600 | 10¹⁹ | −0.180 | +487 | +603 | +611 | +509 | +429 | 1.04×10¹⁷ |
| 600 | 3×10¹⁹ | −0.122 | +394 | +509 | +517 | +416 | +335 | 3.10×10¹⁷ |
| 600 | 10²⁰ | −0.056 | +294 | +406 | +414 | +317 | +235 | 1.01×10¹⁸ |
| 600 | 3×10²⁰ | +0.010 | +211 | +312 | +323 | +234 | +150 | 2.90×10¹⁸ |
| 600 | 10²¹ | +0.099 | +140 | +216 | +224 | +162 | +81 | 8.80×10¹⁸ |
| 900 | 10¹⁷ | −0.685 | +954 | +1046 | +1054 | +980 | +895 | 9.15×10¹⁴ |
| 900 | 3×10¹⁷ | −0.600 | +860 | +953 | +961 | +886 | +800 | 2.75×10¹⁵ |
| 900 | 10¹⁸ | −0.506 | +756 | +849 | +858 | +782 | +696 | 9.15×10¹⁵ |
| 900 | 3×10¹⁸ | −0.421 | +662 | +755 | +764 | +688 | +602 | 2.75×10¹⁶ |
| 900 | 10¹⁹ | −0.327 | +558 | +651 | +660 | +584 | +498 | 9.15×10¹⁶ |
| 900 | 3×10¹⁹ | −0.242 | +464 | +556 | +566 | +490 | +404 | 2.74×10¹⁷ |
| 900 | 10²⁰ | −0.146 | +363 | +452 | +462 | +388 | +303 | 9.06×10¹⁷ |
| 900 | 3×10²⁰ | −0.054 | +274 | +358 | +367 | +299 | +215 | 2.66×10¹⁸ |
| 900 | 10²¹ | +0.059 | +186 | +254 | +263 | +209 | +135 | 8.48×10¹⁸ |

With four different tenths of the k-points left out of the fit, the mean S at 300 K and 10¹⁹ holes per cm³ is +388.1, +388.6, +388.8 and +388.7.

With electrons, BoltzTraP2's sums give the following, with S in μV/K:

| T (K) | Net doping per cm³ | Fermi level into the band (eV) | S xx | S yy | S zz | Mean S | Mean S in the second model | σ/τ (S/(m s)) |
| --- | --- | --- | --- | --- | --- | --- | --- | --- |
| 300 | 10¹⁷ | −0.103 | −526 | −533 | −454 | −529 | −515 | 7.38×10¹⁵ |
| 300 | 3×10¹⁷ | −0.074 | −431 | −438 | −360 | −434 | −421 | 2.21×10¹⁶ |
| 300 | 10¹⁸ | −0.042 | −328 | −335 | −258 | −331 | −318 | 7.37×10¹⁶ |
| 300 | 3×10¹⁸ | −0.009 | −234 | −241 | −170 | −237 | −225 | 2.20×10¹⁷ |
| 300 | 10¹⁹ | +0.039 | −134 | −140 | −111 | −137 | −124 | 7.26×10¹⁷ |
| 300 | 3×10¹⁹ | +0.118 | −67 | −69 | −177 | −69 | −31 | 2.07×10¹⁸ |
| 300 | 10²⁰ | +0.259 | −41 | −37 | −35 | −39 | −9 | 5.66×10¹⁸ |
| 300 | 3×10²⁰ | +0.405 | −52 | −56 | −11 | −53 | +20 | 1.32×10¹⁹ |
| 600 | 10¹⁷ | −0.250 | −603 | −608 | −631 | −606 | −568 | 6.96×10¹⁵ |
| 600 | 3×10¹⁷ | −0.193 | −508 | −513 | −537 | −511 | −473 | 2.09×10¹⁶ |
| 600 | 10¹⁸ | −0.130 | −405 | −410 | −437 | −408 | −369 | 6.94×10¹⁶ |
| 600 | 3×10¹⁸ | −0.069 | −312 | −316 | −350 | −314 | −274 | 2.07×10¹⁷ |
| 600 | 10¹⁹ | +0.005 | −213 | −216 | −270 | −215 | −170 | 6.80×10¹⁷ |
| 600 | 3×10¹⁹ | +0.096 | −138 | −138 | −198 | −139 | −77 | 1.93×10¹⁸ |
| 600 | 10²⁰ | +0.236 | −96 | −95 | −99 | −96 | −12 | 5.41×10¹⁸ |
| 600 | 3×10²⁰ | +0.382 | −93 | −97 | −50 | −95 | +21 | 1.31×10¹⁹ |
| 900 | 10¹⁷ | −0.424 | −677 | −680 | −715 | −679 | −606 | 6.24×10¹⁵ |
| 900 | 3×10¹⁷ | −0.339 | −583 | −585 | −620 | −585 | −512 | 1.87×10¹⁶ |
| 900 | 10¹⁸ | −0.245 | −480 | −482 | −517 | −481 | −408 | 6.22×10¹⁶ |
| 900 | 3×10¹⁸ | −0.157 | −387 | −389 | −425 | −388 | −313 | 1.86×10¹⁷ |
| 900 | 10¹⁹ | −0.055 | −288 | −290 | −326 | −290 | −210 | 6.09×10¹⁷ |
| 900 | 3×10¹⁹ | +0.051 | −210 | −211 | −238 | −211 | −119 | 1.74×10¹⁸ |
| 900 | 10²⁰ | +0.195 | −155 | −156 | −145 | −155 | −38 | 5.06×10¹⁸ |
| 900 | 3×10²⁰ | +0.349 | −132 | −133 | −86 | −132 | +3 | 1.27×10¹⁹ |

With four different tenths of the k-points left out of the fit, the mean S at 300 K and 10¹⁹ electrons per cm³ is −137.2, −136.5, −137.0 and −136.7.

### Limits

The error bar on a Seebeck coefficient from the bands alone is its largest change when a tenth of the k-points is left out of the fit. That covers the sampling alone, and not the functional or the model. Along [0 1 0] and [0 0 1] the holes' mass is over 3, so their motion that way would be by hopping, and band transport's values along it aren't to be believed. Along [0 0 1] the electrons' mass is over 3, so their motion that way would be by hopping, and band transport's values along it aren't to be believed. Two of the holes' bands meet within 0.1 eV of the edge. The series rounds such a crossing, which can move the mass by more than its error bar. Spin–orbit coupling is left out of S1, though heavy elements make up much of a band edge in the run that relaxed the cell, so that side's mass is uncertain. No power factor is given. It would need the static permittivity and the elastic constants of this cell from DFT. The bands are taken as rigid, and as they are at 0 K. Whether the crystal can be doped so far, or survives these temperatures, isn't decided here.
